# Simulated properties of V2Fe5Te2S8, polymorph S693

The nominal charges in V2Fe5Te2S8 are V +5, Fe +2, Te -2 and S -2. A structure search gave the polymorphs and their orderings their names. “The learned potential” is the interatomic potential of that search. Our DFT code, like VASP, is a plane-wave DFT code. These logs supplement a report on the compound, whose other calculations supply the inputs that aren't derived here.

S693, an ordered state, as partly relaxed in r²SCAN+rVV10 with no U, in fractional coordinates:
P1; a 3.473, b 6.116, c 28.854, α 92.9, β 90.2, γ 90.1
V 0.377 0.902 0.802
V 0.367 0.455 0.199
V 0.876 0.410 0.803
V 0.864 0.956 0.199
Fe 0.374 0.878 0.702
Fe 0.361 0.485 0.299
Fe 0.371 0.872 0.601
Fe 0.356 0.496 0.398
Fe 0.367 0.852 0.498
Fe 0.873 0.391 0.702
Fe 0.866 0.968 0.298
Fe 0.870 0.359 0.598
Fe 0.876 0.995 0.401
Fe 0.872 0.350 0.505
Te 0.370 0.264 0.950
Te 0.372 0.285 0.049
Te 0.373 0.784 0.049
Te 0.371 0.764 0.951
S 0.377 0.247 0.845
S 0.363 0.778 0.156
S 0.875 0.060 0.749
S 0.865 0.636 0.252
S 0.372 0.212 0.651
S 0.370 0.819 0.349
S 0.867 0.665 0.449
S 0.372 0.176 0.450
S 0.877 0.749 0.846
S 0.864 0.276 0.156
S 0.374 0.561 0.749
S 0.364 0.137 0.253
S 0.872 0.708 0.650
S 0.863 0.318 0.349
S 0.372 0.530 0.550
S 0.870 0.021 0.549
V has 6 S at 2.36–2.58 Å; Fe has 6 S at 2.37–2.57 Å; Te–Te contacts of 2.83–3.07 Å.
By those neighbours, the V polyhedra share edges with one another and form sheets; the Fe polyhedra share corners, edges and faces with one another and form sheets. All the bonds between cations and anions together form isolated groups and sheets.

A calculation below may use another cell or other axes, or relax the structure again.

## Magnetism of V2Fe5Te2S8, polymorph S693

These runs look for the magnetic ground state. They fix a Hubbard U, try several fillings of the open shells, and go on to compare spin orders where there are any to compare.

Starting structure, polymorph S693, from a relaxation in r²SCAN+rVV10 that didn't meet its tolerances
atoms  volume (Å³ an atom)
34     18.002

Our DFT code, linear response in r²SCAN+U, polymorph S693, in a first state, with U in = Fe 4.0 eV, V 4.0 eV, cell repeated 2×1×1
Crystal: 68 atoms, lattice volume = 1224.108 Å³
V (atom 16 and its equivalents): n₀ = 3.6868, χ₀ = -0.5609 eV⁻¹, χ = -0.1445 eV⁻¹, U = 5.146 eV
V (atom 17 and its equivalents): n₀ = 3.4941, χ₀ = -0.3598 eV⁻¹, χ = -0.1390 eV⁻¹, U = 4.414 eV
V (atom 18 and its equivalents): n₀ = 3.4886, χ₀ = -0.3654 eV⁻¹, χ = -0.1391 eV⁻¹, U = 4.453 eV
V (atom 19 and its equivalents): n₀ = 3.7047, χ₀ = -0.5110 eV⁻¹, χ = -0.1359 eV⁻¹, U = 5.400 eV
Fe (atom 20 and its equivalents): n₀ = 6.3027, χ₀ = -0.1178 eV⁻¹, χ = -0.0785 eV⁻¹, U = 4.236 eV
Fe (atom 21 and its equivalents): n₀ = 6.3047, χ₀ = -0.1244 eV⁻¹, χ = -0.0800 eV⁻¹, U = 4.459 eV
Fe (atom 22 and its equivalents): n₀ = 6.2933, χ₀ = -0.1054 eV⁻¹, χ = -0.0736 eV⁻¹, U = 4.091 eV
Fe (atom 23 and its equivalents): n₀ = 6.2899, χ₀ = -0.1067 eV⁻¹, χ = -0.0730 eV⁻¹, U = 4.324 eV
(the other sites' lines are left out, though they count in each element's mean)

Our DFT code, linear response in r²SCAN+U, polymorph S693, in the lowest state of the search below, with U in = Fe 4.19 eV, V 4.85 eV, cell repeated 2×1×1
Crystal: 68 atoms, lattice volume = 1224.108 Å³
The response gave no U.



Occupation-matrix control in r²SCAN+U, polymorph S693, V with 0 electrons: 1 of 1 starts converged (the shell has 1 high-spin filling), and the lowest 1 are listed
start           above lowest (eV an ion)  gap (eV)  moments (μB)
↑ none, ↓ none  0.0000                    0.00      S |m| 0.09 to 0.17 V |m| 1.87 to 2.31 Fe |m| 3.51 to 3.60

Occupation-matrix control in r²SCAN+U, polymorph S693, Fe with 6 electrons: 9 of 9 starts converged (the shell has 5 high-spin fillings), and the lowest 9 are listed. Heights are counted from the state that the search began with, which lies below them all
start                         above lowest (eV an ion)  gap (eV)  moments (μB)
↑ z2 xz yz x2-y2 xy, ↓ xy     0.0073                    0.00      S |m| 0.04 to 0.21 V |m| 1.96 to 2.34 Fe |m| 3.52 to 3.61
↑ z2 xz yz x2-y2 xy, ↓ x2-y2  0.0080                    0.00      S |m| 0.04 to 0.21 V |m| 1.96 to 2.34 Fe |m| 3.52 to 3.61
↑ z2 xz yz x2-y2 xy, ↓ xz     0.0086                    0.00      S |m| 0.04 to 0.21 V |m| 1.96 to 2.34 Fe |m| 3.52 to 3.61
↑ z2 xz yz x2-y2 xy, ↓ yz     0.0087                    0.00      S |m| 0.04 to 0.21 V |m| 1.96 to 2.34 Fe |m| 3.52 to 3.61
↑ z2 xz yz x2-y2 xy, ↓ z2     0.0105                    0.00      S |m| 0.03 to 0.22 V |m| 1.97 to 2.34 Fe |m| 3.52 to 3.60
↑ z2 xz yz xy, ↓ yz xy        0.9298                    0.00      S |m| 0.05 to 0.22 V |m| 1.93 to 2.33 Fe |m| 1.98 to 2.12
↑ z2 xz yz xy, ↓ xz xy        0.9368                    0.00      S |m| 0.08 to 0.22 V |m| 1.93 to 2.32 Fe |m| 1.95 to 2.22
↑ z2 xz xy, ↓ z2 xz xy        0.9466                    0.00      S |m| 0.00 to 0.22 V |m| 1.92 to 2.29 Fe |m| 0.00 to 0.02
↑ xz yz xy, ↓ xz yz xy        0.9501                    0.00      S |m| 0.00 to 0.23 V |m| 1.93 to 2.30 Fe |m| 0.00 to 0.03

U-ramping in r²SCAN+U, polymorph S693
share of U  E (eV)        gap (eV)
0           -99017.16385  0.0
0.1         -99014.16907  0.0
0.2         -99011.46285  0.0
0.4         -99006.59706  0.0
0.6         -99002.16769  0.0
0.8         -98998.06549  0.0
1           -98994.22357  0.0

The routes to the ground state at that U, polymorph S693. Each is named for its start, which the run is free to leave. The fillings tried have the nominal charge's count of electrons, or one within an electron of it. Where none of them beat the state that the search began with, an element's lowest filling is that state's
route                          E (eV)        gap (eV)  moments (μB)
lowest of all                  -98994.85829  0.0       S |m| 0.09 to 0.17 V -1.87,-2.29,-2.31,-1.87 Fe |m| 3.51 to 3.60
each element's lowest filling  -98994.72488  0.0       S |m| 0.03 to 0.22 V +1.97,+2.34,+2.34,+1.99 Fe |m| 3.52 to 3.60
Our code's search              -98994.82111  0.0       S |m| 0.09 to 0.18 V -1.87,-2.28,-2.31,-1.87 Fe |m| 3.51 to 3.60
U-ramping                      -98994.22357  0.0       S |m| 0.03 to 0.17 V +1.91,+1.93,+1.93,+1.90 Fe |m| 3.43 to 3.61

Unlike fillings after relaxation of the cell and atoms in r²SCAN+U+D4, polymorph S693. The spin orders are calculated on filling 3
state      atoms  volume (Å³ an atom)  space group  E (eV)        gap (eV)  moments (μB)
filling 1  34     19.753               P1           -99002.97941  0.0       S |m| 0.02 to 0.17 V +2.07,+2.51,+2.51,+2.07 Fe |m| 3.61 to 3.66
filling 2  34     19.753               P1           -99002.97941  0.0       S |m| 0.02 to 0.17 V +2.07,+2.51,+2.51,+2.07 Fe |m| 3.61 to 3.66
filling 3  34     19.756               P1           -99002.98012  0.0       S |m| 0.02 to 0.17 V +2.07,+2.51,+2.52,+2.07 Fe |m| 3.61 to 3.66

The primitive cell to which the supercells and wavevectors below refer, and its spins, polymorph S693
a =   3.6505  -0.0072   0.0123  (Å; length 3.651)
b =  -0.0046   6.3030  -0.3638  (Å; length 6.313)
c =   0.1571  -0.4239  29.2185  (Å; length 29.222)
element  fractional position   moment (μB)
V        0.6250 0.2556 0.8108  +2.07
V        0.6513 0.3872 0.1909  +2.51
V        0.1340 0.7338 0.8075  +2.52
V        0.1401 0.8589 0.1906  +2.07
Fe       0.6252 0.2055 0.7037  +3.63
Fe       0.6406 0.4191 0.2958  +3.65
Fe       0.6186 0.1854 0.6020  +3.65
Fe       0.6247 0.4683 0.3982  +3.66
Fe       0.6180 0.1681 0.4997  +3.65
Fe       0.1252 0.7095 0.7038  +3.64
Fe       0.1372 0.9283 0.2974  +3.61
Fe       0.1163 0.6819 0.6017  +3.66
Fe       0.1294 0.9699 0.3988  +3.66
Fe       0.1223 0.6676 0.4995  +3.65

Collinear spin orders in r²SCAN+U, polymorph S693: the lowest 14 of 35, each against parallel spins in its own supercell (rows of the matrix on the primitive cell)
supercell    spins                         above parallel (meV a primitive cell)  gap (eV)
100/010/001  uuuuuudduuuddu                -481.002                               0.00
100/010/001  uuuudduuddduud                -468.887                               0.00
100/010/001  ududdduuddduud                -464.589                               0.00
100/020/001  uuuddduuddduuddddudduuddduud  -455.912                               0.00
100/010/001  uddduudduudddu                -428.800                               0.00
100/010/001  ududduuddduudd                -377.412                               0.00
100/010/001  uddudduuddduud                -332.395                               0.00
100/010/001  ududuuduuudduu                -330.019                               0.00
100/010/001  ududddududuudu                -284.928                               0.00
100/010/001  uuuuududududud                -277.738                               0.00
100/010/001  uuuuuuddduuddd                -265.013                               0.00
100/010/001  udduuududuuudu                -255.224                               0.00
100/010/001  uuuuuuuudddddu                -253.906                               0.00
100/010/001  uuuudduuudduuu                -252.904                               0.00

The order that is called the lowest from here on, polymorph S693
uuuuuudduuuddu in 100/010/001

Heisenberg fit, E = −Σ J s·s′ over pairs of unit spins within 11.75 Å, polymorph S693: 35 orders, rms energy 256.980 meV, rms miss of an order that is left out 31.746 meV
pair   distance (Å)  pairs a cell  J (meV)         error (meV)
Fe–Fe  2.96–2.99     6             -6.480          1.619
Fe–Fe  3.60–3.71     36            1.172           0.669
Fe–Fe  4.62–4.80     36            -4.114          0.454
Fe–Fe  5.12–5.16     6             -8.909          0.772
Fe–Fe  5.95–5.96     2             not determined
Fe–Fe  6.25–6.37     54            -0.533          0.562
Fe–Fe  6.87–7.07     43            not determined
Fe–Fe  7.07–7.26     11            not determined
Fe–Fe  7.27–7.34     36            not determined
Fe–Fe  7.77–7.97     32            not determined
Fe–Fe  7.97–8.17     33            not determined
Fe–Fe  8.17–8.23     7             not determined
Fe–Fe  8.53–8.71     8             not determined
Fe–Fe  8.80–8.94     10            not determined
Fe–Fe  9.10–9.29     14            not determined
Fe–Fe  9.30–9.50     8             not determined
Fe–Fe  9.53–9.73     98            not determined
Fe–Fe  9.76–9.93     12            not determined
Fe–Fe  9.97–10.17    59            not determined
Fe–Fe  10.17–10.32   22            not determined
Fe–Fe  10.38–10.58   25            not determined
Fe–Fe  10.61–10.61   2             not determined
Fe–Fe  10.84–11.03   60            not determined
Fe–Fe  11.17–11.35   37            not determined
Fe–Fe  11.38–11.56   37            not determined
Fe–Fe  11.58–11.75   18            not determined
Fe–V   3.02–3.12     4             1.249           2.105
Fe–V   4.65–4.84     21            -0.257          0.578
Fe–V   4.85–4.88     3             5.546           1.845
Fe–V   6.00–6.09     4             not determined
Fe–V   6.85–7.05     24            not determined
Fe–V   7.06–7.23     24            not determined
Fe–V   7.74–7.93     16            not determined
Fe–V   7.95–8.10     8             not determined
Fe–V   8.57–8.77     14            not determined
Fe–V   8.77–8.95     10            not determined
Fe–V   8.98–9.07     2             not determined
Fe–V   9.19–9.36     10            not determined
Fe–V   9.41–9.59     19            not determined
Fe–V   9.63–9.83     13            not determined
Fe–V   9.88–10.08    19            not determined
Fe–V   10.09–10.28   35            not determined
Fe–V   10.47–10.63   10            not determined
Fe–V   10.69–10.85   4             not determined
Fe–V   10.97–11.13   10            not determined
Fe–V   11.17–11.37   34            not determined
Fe–V   11.37–11.55   40            not determined
Fe–V   11.58–11.75   16            not determined
V–V    3.47–3.65     8             6.973           3.289
V–V    3.74–3.82     4             3.083           3.454
V–V    6.19–6.38     10            not determined
V–V    6.42–6.44     2             not determined
V–V    7.28–7.30     12            not determined
V–V    9.46–9.65     12            not determined
V–V    9.66–9.82     12            not determined
V–V    10.75–10.95   8             not determined
V–V    11.02–11.17   6             not determined
V–V    11.59–11.74   9             not determined

Our DFT code, HSE06, polymorph S693, the lowest order, run in supercell 100/010/001
Crystal: 34 atoms, lattice volume = 671.718 Å³
Magnetization: 17.5000 μB (194.7500 up, 177.2500 down)
Absolute magnetization: 48.6933 μB (∫|ρ↑−ρ↓|, with the PAW one-centre terms)
E sigma→0 (E₀):  -98837.997425 eV

Our DFT code, HSE06, polymorph S693, a rival (uuuudduuddduud in 100/010/001), run in supercell 100/010/001
Crystal: 34 atoms, lattice volume = 671.718 Å³
Magnetization: 1.5000 μB (186.7500 up, 185.2500 down)
Absolute magnetization: 48.2006 μB (∫|ρ↑−ρ↓|, with the PAW one-centre terms)
E sigma→0 (E₀):  -98838.190422 eV

Classical Monte Carlo on the fitted couplings, without anisotropy, polymorph S693. Those that aren't determined keep the damped fit's own values. The order parameter m is the root of the spins' share in their strongest wavevector, and the other columns are the largest cell's. χ is from the net moment's mean square with nothing subtracted, so in a cell with a net moment it grows with the cell
T (K)  m, 896 spins  m, 1680 spins  m, 3584 spins  C (k_B a spin)  χ (μB/T a spin)  net moment / saturation  wavevector
19.3   0.748         0.910          0.883          1.00            6.27             0.116                    0 0 0.5
23.9   0.899         0.858          0.755          1.16            24.5             0.262                    0 0 0
31.6   0.874         0.828          0.857          1.11            2.95             0.100                    0 0 0.5
42     0.782         0.706          0.762          1.08            4.32             0.145                    0 0 0.5
51.9   0.723         0.766          0.712          1.32            8.93             0.233                    0 0 0
68.9   0.676         0.634          0.654          1.15            4                0.176                    0 0 0
85.2   0.594         0.620          0.651          1.28            2.86             0.162                    0 0 0
113    0.535         0.531          0.538          1.36            1.1              0.120                    0 0 0
150    0.385         0.362          0.327          1.46            0.14             0.048                    0 0 0
186    0.232         0.180          0.136          0.49            0.0147           0.017                    0.062 0 0.5

Peaks in that Monte Carlo, polymorph S693
spins  peak of m's variance (K)  maximum of smoothed C (K)  its height (k_B a spin)
896    42.75                     140                        1.49
1680   48.05                     91.5                       1.51
3584   61.16                     91.5                       1.55
peak of m's variance for 8 sets of couplings drawn from the fit's errors, each cooled through half as many temperatures, 896 spins (K): 41.03, 16.58, 99.93, 18.67, 70.65, 78.77, 73.16, 89.95
their standard deviation (K): 31.79
m at the lowest temperature (2 K), from the smallest cell to the largest: 0.956, 0.980, 0.986
the largest cell's strongest wavevector at the 38 temperatures below the peak: 0 0 0.5 at 34; 0 0 0 at 4
its highest m there: 0.986
m stays large well above the peak of its variance, so that peak may lie below the temperature at which the order is lost
changes of that wavevector where m > 0.7: 22.22–23.85 K, [0.0, 0.0, 0.5] to [0.0, 0.0, 0.0]; 23.85–25.6 K, [0.0, 0.0, 0.0] to [0.0, 0.0, 0.5]; 42.01–48.39 K, [0.0, 0.0, 0.5] to [0.0, 0.0, 0.0]; 51.94–55.75 K, [0.0, 0.0, 0.0] to [0.0, 0.0, 0.5]

The lowest order after its own relaxation in r²SCAN+U+D4, polymorph S693
state         atoms  volume (Å³ an atom)  space group  E (eV)        gap (eV)  moments (μB)
lowest order  34     19.604               P1           -99003.48289  0.0       S |m| 0.00 to 0.17 V +2.06,+2.51,+2.51,+2.05 Fe |m| 3.56 to 3.61



Our DFT code, the lowest of the runs with spin–orbit coupling, polymorph S693. Fully relativistic potentials give this energy a zero of its own.
r²SCAN+U gives a shell that isn't half full too little orbital moment, in an f shell by several times, so its orbital and total moments here are unreliable
Magnetization: |M| = 18.4829 μB,  M = (+13.0612, +13.0776, +0.0108) μB
E sigma→0 (E₀):  -98931.757601 eV
--- Hubbard shell moments (per corrected site; Tr N in electrons; μ in μ_B) ---
  shell 0 (V): Tr N=3.5659  μ_S=(+2.0121, +2.0124, -0.0006)  μ_L=(-0.0454, -0.0440, +0.0209)  μ=(+1.9668, +1.9684, +0.0203)
  shell 1 (V): Tr N=3.5583  μ_S=(+2.0683, +2.0681, -0.0007)  μ_L=(-0.0287, -0.0382, -0.0102)  μ=(+2.0396, +2.0299, -0.0109)
  shell 2 (V): Tr N=3.5716  μ_S=(+2.0829, +2.0834, +0.0002)  μ_L=(-0.0329, -0.0246, +0.0024)  μ=(+2.0500, +2.0587, +0.0026)
  shell 3 (V): Tr N=3.5820  μ_S=(+2.0227, +2.0227, +0.0020)  μ_L=(-0.0326, -0.0233, -0.0015)  μ=(+1.9901, +1.9994, +0.0005)
  shell 4 (Fe): Tr N=6.2717  μ_S=(+2.5979, +2.5980, +0.0000)  μ_L=(+0.0417, +0.0528, +0.0017)  μ=(+2.6396, +2.6508, +0.0017)
  (the other shells' lines are left out)

Our DFT code, HSE06+D4, polymorph S693: the lowest order once more, with slower mixing, since none of the final hybrid runs ended in it. It is on the structure that r²SCAN+U+D4 relaxed, at 500 eV and on a 3×2×1 k-mesh
Crystal: 34 atoms, lattice volume = 666.525 Å³
Magnetization: 18.0000 μB (195.0000 up, 177.0000 down)
Absolute magnetization: 48.7046 μB (∫|ρ↑−ρ↓|, with the PAW one-centre terms)
E sigma→0 (E₀):  -98850.444578 eV
gap on that mesh (eV): 0.000
element  moment in r²SCAN+U (μB)  in HSE06 (μB)
V        +2.06                    +1.85
V        +2.51                    +2.31
V        +2.51                    +2.42
V        +2.05                    +1.89
Fe       +3.59                    +3.55
Fe       +3.61                    +3.56
Fe       -3.57                    -3.52
Fe       -3.58                    -3.53
Fe       +3.57                    +3.51
Fe       +3.59                    +3.56
Fe       +3.57                    +3.54
Fe       -3.58                    -3.52
Fe       -3.57                    -3.52
Fe       +3.56                    +3.51
this energy is below that of the earlier row "HSE06+D4, lowest order", so that run had converged to an excited state, and isn't the hybrid's ground state

### Limits

An order is the lowest only among the collinear ones that were tried, and on the one state of the open shells that they started from. Any temperature is for classical spins with fitted couplings. For an open f shell that isn't half filled, those leave out the shell's large anisotropy, and the temperature is no prediction.

## Thermal expansion and heat capacity of polymorph S693

The phonons here are calculated in the learned interatomic potential that was used for the structure search.

A harmonic crystal doesn't expand. A real one does because its frequencies change with strain, so that straining it can lower the phonons' free energy at the cost of some elastic energy. Two routes are taken. The first expands to first order about the static structure, which gives every direction. The second finds the least of the free energy over several volumes, which also gives the bulk modulus against temperature, but it keeps the static shape of the cell at each volume. Neither includes the change of frequency that the phonons' own amplitudes bring.

### Polymorph S693

The structure (P1, 34 atoms) was taken from DFT and relaxed again in the learned potential, since phonons need a structure at rest in the forces that are used. Its volume went from 18.002 to 17.821 Å³ per atom, a change of −1.0%, and the furthest that an atom moved within the cell was 1.012 Å. The conventional cell is then a = 3.475, b = 6.096 and c = 28.888 Å, with α = 98.1°, β = 90.0° and γ = 90.0°.

The force constants come from moving each of the 34 atoms of the primitive cell by ±0.02 Å along three axes, in a supercell of 2108 atoms whose shortest repeat is 36.3 Å. On a mesh of 20×12×2 wave vectors, which avoids Γ, the frequencies reach 10.10 THz and average 5.54 THz. As interpolated, the lowest is imaginary, at 1.56i THz, and the 0.21% of the modes that are imaginary or under 0.1 THz are left out of every sum.

The softest interpolated modes were calculated again in supercells that hold their wave vectors, which are given in the conventional cell's reciprocal axes.

| q | Atoms in the supercell | Lowest mode as interpolated (THz) | Calculated directly (THz) |
| --- | --- | --- | --- |
| (5/21, −2/7, 5/21) | 714 | 1.57i | 1.73i |
| (−1/4, 1/4, 0) | 136 | 1.44i | 1.86i |

The mesh's modes are spread as follows, per atom of the crystal. Each mode is divided among the elements by their shares of its kinetic energy.

| Frequency (THz) | All | S | V | Fe | Te |
| --- | --- | --- | --- | --- | --- |
| 0.00 to 0.34 | 0.0027 | 0.0002 | 0.0001 | 0.0002 | 0.0023 |
| 0.34 to 0.67 | 0.0153 | 0.0011 | 0.0005 | 0.0011 | 0.0127 |
| 0.67 to 1.01 | 0.0382 | 0.0021 | 0.0013 | 0.0019 | 0.0330 |
| 1.01 to 1.35 | 0.0420 | 0.0029 | 0.0016 | 0.0030 | 0.0345 |
| 1.35 to 1.68 | 0.0754 | 0.0071 | 0.0047 | 0.0072 | 0.0563 |
| 1.68 to 2.02 | 0.0540 | 0.0094 | 0.0063 | 0.0120 | 0.0264 |
| 2.02 to 2.36 | 0.1143 | 0.0228 | 0.0187 | 0.0485 | 0.0243 |
| 2.36 to 2.69 | 0.1831 | 0.0332 | 0.0312 | 0.0876 | 0.0311 |
| 2.69 to 3.03 | 0.1766 | 0.0313 | 0.0338 | 0.0824 | 0.0290 |
| 3.03 to 3.37 | 0.1766 | 0.0306 | 0.0381 | 0.0923 | 0.0156 |
| 3.37 to 3.70 | 0.1821 | 0.0294 | 0.0406 | 0.0997 | 0.0124 |
| 3.70 to 4.04 | 0.1714 | 0.0187 | 0.0279 | 0.1188 | 0.0060 |
| 4.04 to 4.38 | 0.1093 | 0.0161 | 0.0249 | 0.0662 | 0.0021 |
| 4.38 to 4.71 | 0.0755 | 0.0067 | 0.0068 | 0.0608 | 0.0012 |
| 4.71 to 5.05 | 0.0627 | 0.0054 | 0.0020 | 0.0538 | 0.0015 |
| 5.05 to 5.39 | 0.0659 | 0.0025 | 0.0006 | 0.0248 | 0.0380 |
| 5.39 to 5.72 | 0.0434 | 0.0098 | 0.0003 | 0.0133 | 0.0200 |
| 5.72 to 6.06 | 0.0613 | 0.0486 | 0.0003 | 0.0123 | 0.0000 |
| 6.06 to 6.40 | 0.0436 | 0.0360 | 0.0004 | 0.0072 | 0.0000 |
| 6.40 to 6.73 | 0.0608 | 0.0508 | 0.0010 | 0.0090 | 0.0000 |
| 6.73 to 7.07 | 0.0689 | 0.0604 | 0.0016 | 0.0069 | 0.0000 |
| 7.07 to 7.41 | 0.0953 | 0.0818 | 0.0021 | 0.0114 | 0.0000 |
| 7.41 to 7.74 | 0.1276 | 0.1108 | 0.0036 | 0.0132 | 0.0000 |
| 7.74 to 8.08 | 0.1173 | 0.0999 | 0.0052 | 0.0122 | 0.0000 |
| 8.08 to 8.42 | 0.1518 | 0.1265 | 0.0140 | 0.0113 | 0.0000 |
| 8.42 to 8.75 | 0.1756 | 0.1463 | 0.0203 | 0.0090 | 0.0000 |
| 8.75 to 9.09 | 0.1826 | 0.1566 | 0.0194 | 0.0065 | 0.0000 |
| 9.09 to 9.43 | 0.1298 | 0.1153 | 0.0098 | 0.0047 | 0.0000 |
| 9.43 to 9.76 | 0.1381 | 0.1157 | 0.0178 | 0.0046 | 0.0000 |
| 9.76 to 10.10 | 0.0522 | 0.0337 | 0.0182 | 0.0003 | 0.0000 |

#### Heat capacity and entropy

With x = hν/kT, a mode adds k·x²eˣ/(eˣ − 1)² to the heat capacity, k[x/(eˣ − 1) − ln(1 − e⁻ˣ)] to the entropy, and hν/2 + kT ln(1 − e⁻ˣ) to the free energy. These are averaged over the mesh, and given per atom. The mean square frequency is 38.16 THz², which corresponds to a Debye temperature of (h/k)·√(5⟨ν²⟩/3) = 383 K.

| T (K) | Free energy (meV) | Energy (meV) | Entropy (k) | Cv (k) | Cv (J/(g K)) |
| --- | --- | --- | --- | --- | --- |
| 0 | 34.35 | 34.35 | 0.0000 | 0.0000 | 0.0000 |
| 30 | 34.21 | 34.65 | 0.1694 | 0.3696 | 0.0585 |
| 40 | 34.01 | 35.07 | 0.3082 | 0.6072 | 0.0961 |
| 50 | 33.68 | 35.69 | 0.4686 | 0.8362 | 0.1324 |
| 75 | 32.20 | 38.06 | 0.9066 | 1.3425 | 0.2125 |
| 100 | 29.77 | 41.40 | 1.3506 | 1.7453 | 0.2763 |
| 125 | 26.40 | 45.50 | 1.7740 | 2.0448 | 0.3237 |
| 150 | 22.14 | 50.15 | 2.1670 | 2.2608 | 0.3579 |
| 200 | 11.27 | 60.54 | 2.8583 | 2.5303 | 0.4006 |
| 250 | −2.33 | 71.79 | 3.4404 | 2.6792 | 0.4242 |
| 300 | −18.25 | 83.54 | 3.9374 | 2.7680 | 0.4382 |
| 350 | −36.17 | 95.60 | 4.3686 | 2.8244 | 0.4472 |
| 400 | −55.82 | 107.85 | 4.7484 | 2.8623 | 0.4532 |
| 450 | −77.02 | 120.25 | 5.0872 | 2.8889 | 0.4574 |
| 500 | −99.61 | 132.74 | 5.3926 | 2.9082 | 0.4604 |
| 600 | −148.44 | 157.92 | 5.9253 | 2.9338 | 0.4645 |
| 700 | −201.51 | 183.27 | 6.3788 | 2.9494 | 0.4670 |
| 800 | −258.21 | 208.73 | 6.7734 | 2.9597 | 0.4686 |
| 900 | −318.11 | 234.27 | 7.1224 | 2.9667 | 0.4697 |
| 1000 | −380.86 | 259.86 | 7.4353 | 2.9718 | 0.4705 |

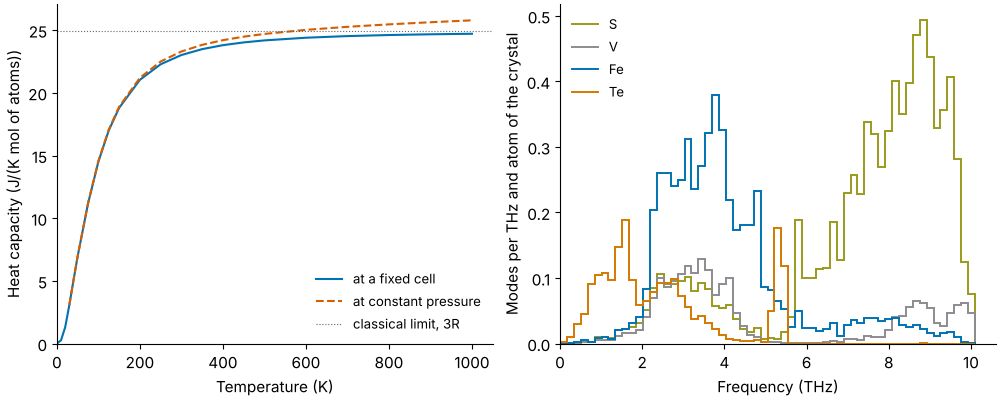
The lattice's heat capacity in S693 (left), and the density of the phonons from which it comes, divided among the elements by their shares of each mode's kinetic energy (right).

#### Stiffness

The cell was strained by ±0.6% in each of the six Voigt directions, with shears as engineering strains, and its atoms were relaxed each time. x, y and z are the Cartesian axes in which the conventional cell's unit vectors are a = (−1.000, 0.000, 0.001), b = (0.000, −0.999, −0.049), c = (0.001, 0.092, 0.996). Stresses are in GPa, and positive in tension.

| Strain | xx | yy | zz | yz | xz | xy | Energy (meV/atom) | Largest shift (Å) |
| --- | --- | --- | --- | --- | --- | --- | --- | --- |
| +xx | 0.497 | 0.173 | 0.162 | −0.001 | 0.000 | 0.000 | 0.169 | 0.017 |
| −xx | −0.519 | −0.167 | −0.165 | 0.002 | 0.000 | 0.000 | 0.174 | 0.017 |
| +yy | 0.173 | 0.647 | 0.165 | 0.020 | 0.000 | 0.000 | 0.220 | 0.019 |
| −yy | −0.168 | −0.672 | −0.169 | −0.021 | 0.000 | 0.000 | 0.225 | 0.018 |
| +zz | 0.156 | 0.159 | 0.641 | −0.021 | 0.000 | 0.000 | 0.216 | 0.024 |
| −zz | −0.171 | −0.175 | −0.677 | 0.019 | 0.000 | 0.000 | 0.227 | 0.022 |
| +yz | 0.000 | 0.018 | −0.027 | 0.037 | 0.000 | 0.000 | 0.012 | 0.054 |
| −yz | 0.000 | −0.025 | 0.015 | −0.036 | 0.000 | 0.000 | 0.012 | 0.054 |
| +xz | −0.001 | −0.002 | −0.003 | 0.000 | 0.022 | 0.006 | 0.007 | 0.057 |
| −xz | −0.001 | −0.002 | −0.004 | 0.000 | −0.022 | −0.006 | 0.007 | 0.057 |
| +xy | −0.001 | −0.003 | 0.000 | 0.000 | 0.005 | 0.162 | 0.056 | 0.007 |
| −xy | −0.001 | −0.003 | 0.000 | 0.000 | −0.005 | −0.162 | 0.056 | 0.007 |

Each column of the stiffness is the difference between two such stresses over 0.012. So C₁₁ = (0.497 − (−0.519))/0.012 = 84.6 GPa. Making the matrix symmetric and giving it the relaxed structure's symmetry changes no entry by more than 0.2 GPa.

| C (GPa) | xx | yy | zz | yz | xz | xy |
| --- | --- | --- | --- | --- | --- | --- |
| xx | 84.6 | 28.4 | 27.2 | −0.1 | −0.1 | 0.0 |
| yy | 28.4 | 110.0 | 27.8 | 3.5 | 0.0 | 0.0 |
| zz | 27.2 | 27.8 | 109.9 | −3.4 | 0.1 | 0.0 |
| yz | −0.1 | 3.5 | −3.4 | 6.1 | 0.0 | 0.0 |
| xz | −0.1 | 0.0 | 0.1 | 0.0 | 3.6 | 0.9 |
| xy | 0.0 | 0.0 | 0.0 | 0.0 | 0.9 | 27.0 |

Its least eigenvalue is 3.6 GPa, so it resists every strain. Its inverse is the compliance S, and one over the sum of S's upper left nine entries is the static bulk modulus under even pressure, 51.6 GPa.

#### Grüneisen parameters

The force constants were calculated again in each of the twelve strained cells. A mode with eigenvector e and angular frequency ω then has γᵢ = −⟨e|∂D/∂εᵢ|e⟩/(2ω²) = −∂ln ω/∂εᵢ, where D is the dynamical matrix, and its volume parameter is the mean of γ along x, y and z. The optical modes at Γ are these. Each tensor is given the relaxed structure's symmetry, since a supercell can have less. Modes within 0.005 THz share their mean. No separate long-range electric term is added to the phonons, so the splitting of longitudinal from transverse optical modes is missing at Γ and rough near it.

| Mode | THz | Mostly | γ xx | γ yy | γ zz | γ volume |
| --- | --- | --- | --- | --- | --- | --- |
| 4 | 0.19 | Te 71% | 9.07 | 18.68 | 19.13 | 15.63 |
| 5 | 0.44 | Te 71% | 1.80 | 8.29 | 14.67 | 8.26 |
| 6 | 0.75 | S 40% | 0.89 | 3.59 | 3.99 | 2.82 |
| 7 | 0.77 | S 43% | 2.80 | 1.52 | 3.00 | 2.44 |
| 8 | 1.07 | Te 100% | 3.30 | −10.17 | −0.29 | −2.39 |
| 9 | 1.15 | Te 92% | −0.07 | −1.21 | −3.60 | −1.63 |
| 10 | 1.28 | Te 65% | 2.65 | 2.20 | 7.85 | 4.23 |
| 11 | 1.46 | Te 100% | −0.86 | −0.39 | −0.25 | −0.50 |
| 12 | 1.51 | S 39% | 2.07 | 2.09 | 3.00 | 2.39 |
| 13 | 1.51 | S 39% | 2.07 | 2.09 | 3.00 | 2.39 |
| 14 | 1.74 | S 40% | 1.57 | 1.52 | 3.49 | 2.19 |
| 15 | 1.80 | Te 100% | 0.68 | −4.33 | −0.71 | −1.45 |
| 16 | 1.97 | Te 99% | −0.04 | 0.28 | 4.41 | 1.55 |
| 17 | 2.18 | Fe 73% | −3.28 | −4.59 | −1.61 | −3.16 |
| 18 | 2.25 | Fe 82% | 0.10 | −2.53 | −0.78 | −1.07 |
| 19 | 2.27 | Fe 49% | 0.85 | 2.52 | 2.43 | 1.93 |
| 20 | 2.31 | Fe 50% | 2.34 | 1.02 | 2.49 | 1.95 |
| 21 | 2.54 | Fe 43% | −2.74 | −3.41 | 0.07 | −2.03 |
| 22 | 2.64 | Fe 70% | 0.83 | −1.55 | −0.42 | −0.38 |
| 23 | 2.75 | Te 93% | 2.27 | 8.31 | −1.11 | 3.16 |
| 24 | 2.76 | S 35% | 0.81 | 0.72 | 1.99 | 1.17 |
| 25 | 2.87 | Fe 49% | 1.01 | −1.67 | −0.27 | −0.31 |
| 26 | 2.94 | Fe 40% | −0.60 | −0.37 | 1.88 | 0.30 |
| 27 | 2.95 | Fe 52% | 0.16 | 1.06 | 1.82 | 1.02 |
| 28 | 3.00 | Fe 87% | −1.51 | 2.50 | −0.68 | 0.10 |
| 29 | 3.01 | Fe 62% | 2.39 | 0.88 | 2.32 | 1.86 |
| 30 | 3.17 | Fe 39% | 1.34 | −0.96 | 0.20 | 0.19 |
| 31 | 3.42 | Fe 72% | 0.31 | 2.37 | 1.85 | 1.51 |
| 32 | 3.46 | Fe 48% | −0.41 | 0.37 | 0.79 | 0.25 |
| 33 | 3.46 | Fe 74% | 0.44 | 3.66 | 0.42 | 1.51 |
| 34 | 3.47 | Fe 47% | 1.46 | −0.25 | 0.73 | 0.65 |
| 35 | 3.53 | Fe 77% | 2.53 | 0.78 | 2.30 | 1.87 |
| 36 | 3.54 | Fe 74% | 1.05 | 2.36 | −0.09 | 1.11 |
| 37 | 3.75 | Fe 61% | 0.24 | 2.08 | 0.88 | 1.07 |
| 38 | 3.77 | Fe 84% | 0.60 | 3.02 | 0.53 | 1.39 |
| 39 | 3.79 | Fe 67% | 1.74 | 0.17 | 1.19 | 1.03 |
| 40 | 3.82 | Fe 67% | 0.75 | 1.18 | 1.15 | 1.03 |
| 41 | 3.89 | Fe 86% | 0.82 | 2.53 | 0.82 | 1.39 |
| 42 | 3.89 | V 46% | 0.82 | 2.53 | 0.82 | 1.39 |
| 43 | 3.91 | Fe 94% | 2.17 | 0.42 | 1.93 | 1.50 |
| 44 | 3.97 | Fe 45% | 0.74 | 2.85 | 1.55 | 1.71 |
| 45 | 4.04 | Fe 91% | 1.72 | 0.31 | 1.54 | 1.19 |
| 46 | 4.12 | Te 95% | 0.65 | 4.33 | −2.06 | 0.97 |
| 47 | 4.20 | Fe 52% | −0.67 | −0.19 | 0.38 | −0.16 |
| 48 | 4.70 | Fe 68% | 1.03 | 1.15 | 0.14 | 0.77 |
| 49 | 4.79 | Fe 68% | −0.70 | 0.08 | 0.55 | −0.02 |
| 50 | 5.16 | Te 97% | −1.05 | −0.27 | 1.58 | 0.09 |
| 51 | 5.27 | Te 98% | −1.25 | −0.35 | 1.19 | −0.14 |
| 52 | 5.42 | S 77% | 0.32 | 3.37 | 2.87 | 2.19 |
| 53 | 5.57 | Fe 89% | 0.03 | −0.23 | 0.26 | 0.02 |
| 54 | 5.58 | Fe 81% | 0.85 | 1.17 | 0.03 | 0.68 |
| 55 | 5.59 | S 77% | 2.83 | 0.70 | 2.68 | 2.07 |
| 56 | 5.89 | S 80% | 1.73 | 1.03 | 2.74 | 1.83 |
| 57 | 6.06 | S 93% | 2.31 | 2.39 | 1.52 | 2.08 |
| 58 | 6.13 | Fe 92% | 0.94 | 1.36 | −0.28 | 0.68 |
| 59 | 6.48 | S 65% | 2.14 | 1.72 | 1.07 | 1.64 |
| 60 | 6.56 | S 82% | 2.08 | 0.86 | 2.27 | 1.73 |
| 61 | 6.87 | S 95% | 1.74 | 1.79 | 1.17 | 1.57 |
| 62 | 7.00 | S 85% | 1.92 | 1.10 | 1.90 | 1.64 |
| 63 | 7.04 | S 87% | 0.74 | 1.53 | 1.75 | 1.34 |
| 64 | 7.11 | S 88% | 1.50 | 0.89 | 1.79 | 1.39 |
| 65 | 7.16 | S 81% | 0.89 | 1.59 | 1.69 | 1.39 |
| 66 | 7.19 | S 90% | 1.59 | 1.16 | 1.35 | 1.36 |
| 67 | 7.26 | S 74% | 0.96 | 1.92 | 1.41 | 1.43 |
| 68 | 7.27 | S 87% | 1.65 | 1.19 | 1.63 | 1.49 |
| 69 | 7.34 | S 74% | 1.56 | 1.11 | 0.89 | 1.19 |
| 70 | 7.36 | S 75% | 1.84 | 0.88 | 1.63 | 1.45 |
| 71 | 7.38 | S 81% | 1.65 | 1.09 | 1.24 | 1.32 |
| 72 | 7.50 | S 88% | 0.80 | 1.45 | 1.68 | 1.31 |
| 73 | 7.51 | S 87% | 0.93 | 1.32 | 1.66 | 1.30 |
| 74 | 7.55 | S 86% | 1.42 | 0.65 | 1.47 | 1.18 |
| 75 | 7.55 | S 86% | 1.43 | 0.66 | 1.53 | 1.20 |
| 76 | 7.70 | S 88% | 1.26 | 1.23 | 1.32 | 1.27 |
| 77 | 7.82 | S 84% | 1.30 | 0.98 | 1.16 | 1.15 |
| 78 | 7.92 | S 83% | 1.27 | 0.75 | 1.15 | 1.06 |
| 79 | 8.09 | S 82% | 0.99 | 0.94 | 1.24 | 1.06 |
| 80 | 8.21 | S 82% | 1.16 | 1.00 | 0.71 | 0.95 |
| 81 | 8.31 | S 80% | 0.92 | 0.97 | 1.20 | 1.03 |
| 82 | 8.64 | S 71% | 0.53 | 0.66 | 0.80 | 0.66 |
| 83 | 8.67 | S 73% | 0.55 | 0.73 | 0.92 | 0.73 |
| 84 | 8.78 | S 81% | −0.05 | 0.23 | −0.22 | −0.01 |
| 85 | 8.78 | S 79% | −0.05 | 0.23 | −0.22 | −0.01 |
| 86 | 8.84 | S 85% | 0.65 | 0.45 | 0.52 | 0.54 |
| 87 | 8.88 | S 66% | 0.02 | 0.72 | 0.29 | 0.34 |
| 88 | 8.95 | S 70% | 0.02 | 0.90 | 0.45 | 0.46 |
| 89 | 8.99 | S 90% | 0.41 | 1.77 | 0.82 | 1.00 |
| 90 | 9.12 | S 59% | 0.21 | 0.53 | 0.85 | 0.53 |
| 91 | 9.12 | S 59% | 0.21 | 0.53 | 0.85 | 0.53 |
| 92 | 9.17 | S 95% | 0.82 | 0.88 | 0.83 | 0.84 |
| 93 | 9.20 | S 97% | 0.77 | 0.82 | 0.85 | 0.81 |
| 94 | 9.44 | S 71% | 1.35 | 0.37 | 0.42 | 0.71 |
| 95 | 9.46 | S 87% | 0.86 | 1.22 | 0.62 | 0.90 |
| 96 | 9.56 | S 86% | 0.91 | 1.05 | 0.74 | 0.90 |
| 97 | 9.59 | S 85% | 0.91 | 0.96 | 0.74 | 0.87 |
| 98 | 9.63 | S 95% | 0.67 | 1.55 | 0.84 | 1.02 |
| 99 | 9.67 | S 86% | 0.88 | 1.58 | 0.74 | 1.06 |
| 100 | 9.71 | S 85% | 0.85 | 1.20 | 0.61 | 0.89 |
| 101 | 9.84 | S 61% | 1.56 | 1.49 | 0.91 | 1.32 |
| 102 | 9.91 | S 59% | 1.79 | 1.73 | 0.82 | 1.45 |

Over the whole mesh, with the branches numbered by frequency at each wave vector:

| Branch | Range (THz) | Mean γ | Its standard deviation | Heat capacity at 300 K (k) | Mostly |
| --- | --- | --- | --- | --- | --- |
| 1 | 1.56i to 1.62 | 4.27 | 11.95 | 0.782 | Te 99% |
| 2 | 0.30 to 1.93 | 4.57 | 4.17 | 0.998 | Te 93% |
| 3 | 0.34 to 2.00 | 4.01 | 3.17 | 0.997 | Te 90% |
| 4 | 0.45 to 2.11 | 2.41 | 2.52 | 0.996 | Te 89% |
| 5 | 0.53 to 2.32 | 1.18 | 1.64 | 0.995 | Te 77% |
| 6 | 0.82 to 2.42 | 0.89 | 1.87 | 0.994 | Te 71% |
| 7 | 0.86 to 2.46 | −0.10 | 1.48 | 0.992 | Fe 37% |
| 8 | 1.05 to 2.49 | −0.45 | 1.43 | 0.991 | Fe 42% |
| 9 | 1.12 to 2.53 | −0.53 | 1.34 | 0.991 | Fe 40% |
| 10 | 1.19 to 2.55 | −0.21 | 1.40 | 0.990 | Fe 37% |
| 11 | 1.40 to 2.58 | −0.33 | 1.17 | 0.990 | Fe 40% |
| 12 | 1.49 to 2.67 | −0.05 | 1.18 | 0.989 | Fe 42% |
| 13 | 1.54 to 2.72 | 0.06 | 1.34 | 0.988 | Fe 44% |
| 14 | 1.72 to 2.73 | −0.07 | 1.27 | 0.988 | Fe 40% |
| 15 | 1.89 to 2.80 | 0.03 | 1.21 | 0.987 | Fe 41% |
| 16 | 1.98 to 2.85 | −0.07 | 1.19 | 0.986 | Fe 44% |
| 17 | 2.17 to 2.91 | −0.13 | 1.46 | 0.986 | Fe 47% |
| 18 | 2.23 to 2.99 | −0.16 | 1.29 | 0.985 | Fe 49% |
| 19 | 2.27 to 3.04 | 0.00 | 1.02 | 0.985 | Fe 50% |
| 20 | 2.31 to 3.07 | 0.24 | 1.02 | 0.984 | Fe 48% |
| 21 | 2.50 to 3.13 | 0.09 | 0.84 | 0.983 | Fe 49% |
| 22 | 2.57 to 3.20 | 0.36 | 0.72 | 0.982 | Fe 50% |
| 23 | 2.59 to 3.22 | 0.46 | 0.67 | 0.982 | Fe 50% |
| 24 | 2.73 to 3.26 | 0.43 | 0.77 | 0.981 | Fe 51% |
| 25 | 2.75 to 3.31 | 0.35 | 0.55 | 0.980 | Fe 52% |
| 26 | 2.81 to 3.39 | 0.57 | 0.53 | 0.980 | Fe 52% |
| 27 | 2.89 to 3.45 | 0.66 | 0.47 | 0.979 | Fe 51% |
| 28 | 2.93 to 3.52 | 0.80 | 0.48 | 0.978 | Fe 53% |
| 29 | 2.99 to 3.54 | 0.84 | 0.39 | 0.977 | Fe 51% |
| 30 | 3.01 to 3.58 | 0.96 | 0.44 | 0.977 | Fe 44% |
| 31 | 3.05 to 3.63 | 1.04 | 0.37 | 0.976 | Fe 46% |
| 32 | 3.15 to 3.64 | 1.11 | 0.32 | 0.975 | Fe 50% |
| 33 | 3.23 to 3.66 | 1.10 | 0.38 | 0.975 | Fe 56% |
| 34 | 3.32 to 3.74 | 1.10 | 0.32 | 0.974 | Fe 55% |
| 35 | 3.35 to 3.81 | 1.21 | 0.39 | 0.973 | Fe 59% |
| 36 | 3.39 to 3.89 | 1.25 | 0.37 | 0.972 | Fe 58% |
| 37 | 3.55 to 3.93 | 1.18 | 0.30 | 0.971 | Fe 68% |
| 38 | 3.62 to 4.08 | 1.08 | 0.30 | 0.970 | Fe 71% |
| 39 | 3.68 to 4.09 | 1.15 | 0.28 | 0.969 | Fe 67% |
| 40 | 3.75 to 4.19 | 1.13 | 0.34 | 0.968 | Fe 70% |
| 41 | 3.78 to 4.23 | 1.04 | 0.38 | 0.967 | Fe 68% |
| 42 | 3.84 to 4.27 | 0.96 | 0.35 | 0.966 | Fe 69% |
| 43 | 3.89 to 4.29 | 0.95 | 0.42 | 0.965 | Fe 61% |
| 44 | 3.94 to 4.41 | 0.83 | 0.40 | 0.964 | Fe 59% |
| 45 | 3.98 to 4.47 | 0.68 | 0.37 | 0.963 | Fe 66% |
| 46 | 4.04 to 4.49 | 0.84 | 0.37 | 0.962 | Fe 68% |
| 47 | 4.22 to 4.61 | 0.21 | 0.25 | 0.959 | Fe 74% |
| 48 | 4.25 to 4.71 | 0.56 | 0.41 | 0.956 | Fe 80% |
| 49 | 4.59 to 4.86 | 0.20 | 0.30 | 0.953 | Fe 84% |
| 50 | 4.60 to 5.20 | 0.24 | 0.27 | 0.950 | Fe 75% |
| 51 | 4.65 to 5.35 | 0.28 | 0.41 | 0.947 | Fe 72% |
| 52 | 4.75 to 5.50 | 0.41 | 0.46 | 0.945 | Fe 64% |
| 53 | 5.17 to 5.56 | 0.15 | 0.27 | 0.941 | Te 72% |
| 54 | 5.28 to 5.64 | 0.31 | 0.66 | 0.938 | Te 67% |
| 55 | 5.62 to 5.87 | 1.91 | 0.35 | 0.932 | S 76% |
| 56 | 5.75 to 6.02 | 2.07 | 0.15 | 0.929 | S 84% |
| 57 | 5.92 to 6.44 | 1.84 | 0.25 | 0.923 | S 78% |
| 58 | 6.04 to 6.49 | 1.86 | 0.18 | 0.919 | S 86% |
| 59 | 6.35 to 6.67 | 1.72 | 0.10 | 0.914 | S 80% |
| 60 | 6.56 to 6.79 | 1.80 | 0.11 | 0.910 | S 86% |
| 61 | 6.72 to 6.99 | 1.52 | 0.09 | 0.905 | S 89% |
| 62 | 6.86 to 7.07 | 1.55 | 0.12 | 0.902 | S 86% |
| 63 | 6.94 to 7.26 | 1.46 | 0.11 | 0.899 | S 86% |
| 64 | 7.07 to 7.46 | 1.50 | 0.17 | 0.896 | S 86% |
| 65 | 7.16 to 7.49 | 1.39 | 0.12 | 0.893 | S 88% |
| 66 | 7.20 to 7.55 | 1.32 | 0.17 | 0.891 | S 88% |
| 67 | 7.25 to 7.68 | 1.31 | 0.10 | 0.888 | S 86% |
| 68 | 7.27 to 7.76 | 1.30 | 0.13 | 0.886 | S 86% |
| 69 | 7.33 to 7.92 | 1.29 | 0.07 | 0.884 | S 86% |
| 70 | 7.39 to 8.04 | 1.27 | 0.10 | 0.881 | S 86% |
| 71 | 7.41 to 8.13 | 1.16 | 0.13 | 0.878 | S 85% |
| 72 | 7.52 to 8.18 | 1.14 | 0.14 | 0.876 | S 84% |
| 73 | 7.52 to 8.22 | 1.10 | 0.20 | 0.874 | S 84% |
| 74 | 7.57 to 8.25 | 1.04 | 0.18 | 0.873 | S 84% |
| 75 | 7.57 to 8.33 | 0.98 | 0.20 | 0.871 | S 84% |
| 76 | 7.70 to 8.37 | 0.96 | 0.20 | 0.869 | S 84% |
| 77 | 7.82 to 8.43 | 0.89 | 0.17 | 0.867 | S 84% |
| 78 | 7.93 to 8.50 | 0.89 | 0.16 | 0.865 | S 84% |
| 79 | 8.08 to 8.61 | 0.81 | 0.14 | 0.863 | S 84% |
| 80 | 8.18 to 8.63 | 0.86 | 0.12 | 0.861 | S 84% |
| 81 | 8.25 to 8.80 | 0.82 | 0.14 | 0.859 | S 83% |
| 82 | 8.39 to 8.82 | 0.76 | 0.14 | 0.856 | S 82% |
| 83 | 8.42 to 8.93 | 0.73 | 0.12 | 0.855 | S 83% |
| 84 | 8.46 to 8.96 | 0.65 | 0.17 | 0.853 | S 84% |
| 85 | 8.52 to 9.08 | 0.68 | 0.23 | 0.852 | S 85% |
| 86 | 8.59 to 9.09 | 0.74 | 0.14 | 0.851 | S 86% |
| 87 | 8.62 to 9.12 | 0.70 | 0.16 | 0.849 | S 84% |
| 88 | 8.65 to 9.14 | 0.73 | 0.13 | 0.848 | S 85% |
| 89 | 8.72 to 9.22 | 0.73 | 0.11 | 0.845 | S 85% |
| 90 | 8.80 to 9.31 | 0.72 | 0.07 | 0.843 | S 83% |
| 91 | 8.86 to 9.54 | 0.80 | 0.11 | 0.841 | S 85% |
| 92 | 8.90 to 9.57 | 0.90 | 0.10 | 0.839 | S 89% |
| 93 | 8.93 to 9.59 | 0.91 | 0.10 | 0.838 | S 90% |
| 94 | 8.94 to 9.62 | 0.96 | 0.09 | 0.835 | S 89% |
| 95 | 8.97 to 9.65 | 1.02 | 0.07 | 0.833 | S 89% |
| 96 | 9.00 to 9.67 | 1.00 | 0.06 | 0.832 | S 89% |
| 97 | 9.05 to 9.70 | 1.02 | 0.06 | 0.830 | S 90% |
| 98 | 9.09 to 9.72 | 0.99 | 0.05 | 0.829 | S 91% |
| 99 | 9.47 to 9.77 | 0.81 | 0.21 | 0.825 | S 79% |
| 100 | 9.50 to 9.84 | 0.82 | 0.18 | 0.823 | S 77% |
| 101 | 9.63 to 10.01 | 0.92 | 0.12 | 0.817 | S 66% |
| 102 | 9.64 to 10.10 | 0.91 | 0.15 | 0.814 | S 66% |

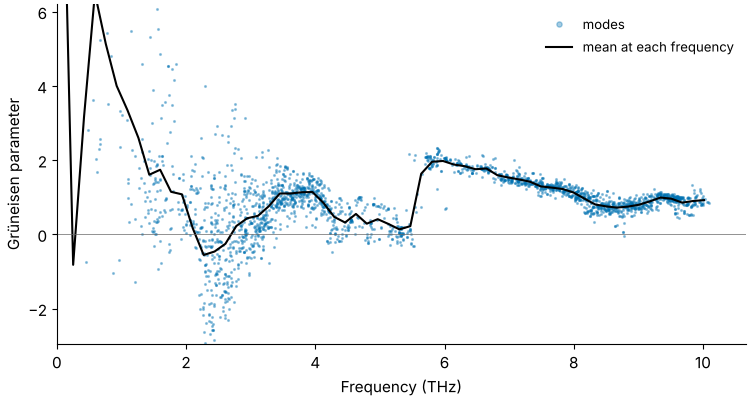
The volume Grüneisen parameters of 2,500 modes of S693 picked at random from the mesh, of which 31 lie outside the plot. A positive one softens as the crystal swells. Modes with a negative one hold 12.9% of the heat capacity at 300 K.

#### Expansion to first order

Warming at a fixed cell builds up a thermal pressure, positive in compression, whose slope with temperature is Σ c·γᵢ/V over the modes, where c is a mode's heat capacity. Letting the cell yield turns that into α = S·Σ c·γ/V. At 300 K, Cv = 2.7680 k per atom and V = 17.821 Å³ per atom, so Cv/V = 2.1445 MPa/K.

| Direction | γ, weighted by heat capacity | Thermal pressure's slope (MPa/K) | α (10⁻⁶/K) |
| --- | --- | --- | --- |
| xx | 1.179 | 2.528 | 25.23 |
| yy | 0.794 | 1.702 | 7.25 |
| zz | 0.769 | 1.650 | 6.90 |
| yz | −0.003 | −0.006 | −0.71 |
| xz | 0.000 | −0.001 | −0.04 |
| xy | 0.000 | 0.000 | −0.02 |

The first three add up to a volume coefficient of 39.4×10⁻⁶/K, and the shears are engineering strains. The tensor's principal values are 6.7, 7.5, 25.2×10⁻⁶/K. Zero-point motion alone swells the static cell by 0.55% in volume. The heat capacity at constant pressure adds T·V·α·C·α, which is 0.0339 k per atom at 300 K.

| T (K) | γ = αBV/Cv | α along a (10⁻⁶/K) | along b | along c | α volume | Volume over the static one (%) | Cp (J/(K mol of atoms)) |
| --- | --- | --- | --- | --- | --- | --- | --- |
| 30 | 1.547 | 12.47 | −3.09 | −1.07 | 8.58 | 0.567 | 3.077 |
| 40 | 1.197 | 13.96 | −2.40 | −0.88 | 10.90 | 0.577 | 5.055 |
| 50 | 1.060 | 15.02 | −1.51 | −0.41 | 13.30 | 0.589 | 6.962 |
| 75 | 0.965 | 17.32 | 0.74 | 1.22 | 19.44 | 0.630 | 11.184 |
| 100 | 0.950 | 19.39 | 2.59 | 2.77 | 24.88 | 0.686 | 14.554 |
| 125 | 0.948 | 21.03 | 3.96 | 3.96 | 29.07 | 0.753 | 17.070 |
| 150 | 0.947 | 22.26 | 4.94 | 4.83 | 32.13 | 0.830 | 18.895 |
| 200 | 0.948 | 23.82 | 6.15 | 5.90 | 35.98 | 1.001 | 21.197 |
| 250 | 0.948 | 24.70 | 6.82 | 6.49 | 38.11 | 1.187 | 22.498 |
| 300 | 0.948 | 25.23 | 7.21 | 6.84 | 39.38 | 1.381 | 23.296 |
| 350 | 0.948 | 25.57 | 7.46 | 7.06 | 40.19 | 1.580 | 23.825 |
| 400 | 0.948 | 25.79 | 7.63 | 7.21 | 40.74 | 1.782 | 24.198 |
| 450 | 0.949 | 25.95 | 7.75 | 7.32 | 41.12 | 1.987 | 24.477 |
| 500 | 0.949 | 26.07 | 7.84 | 7.39 | 41.39 | 2.193 | 24.695 |
| 600 | 0.949 | 26.22 | 7.95 | 7.49 | 41.76 | 2.609 | 25.021 |
| 700 | 0.949 | 26.32 | 8.02 | 7.56 | 41.98 | 3.028 | 25.263 |
| 800 | 0.949 | 26.38 | 8.06 | 7.60 | 42.13 | 3.449 | 25.459 |
| 900 | 0.949 | 26.42 | 8.10 | 7.62 | 42.23 | 3.871 | 25.628 |
| 1000 | 0.949 | 26.45 | 8.12 | 7.64 | 42.31 | 4.293 | 25.781 |

Under 30 K the mesh is too coarse for the few modes that count.

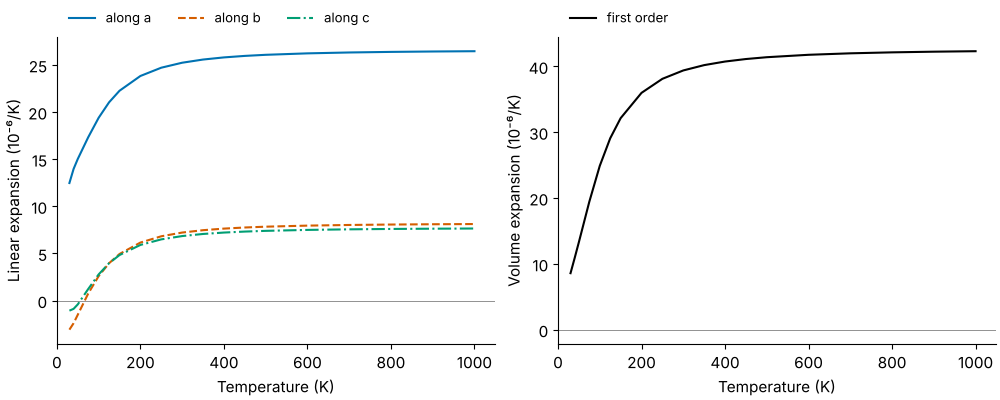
The coefficients of thermal expansion of S693, along the conventional cell's axes to first order (left) and of its volume (right).

#### The quasi-harmonic approximation over volume

At each of these volumes the cell's shape and the atoms were relaxed in the static potential, and the phonons were calculated again. Energies are in meV per atom, the static one being measured from the static minimum.

| Change (%) | Volume (Å³/atom) | Static energy | Static pressure (GPa) | Lowest mode (THz) | Mean (THz) | Phonons' free energy at 0 K | 300 K | 600 K | 900 K | In the fit |
| --- | --- | --- | --- | --- | --- | --- | --- | --- | --- | --- |
| −3.5 | 17.197 | 3.61 | 1.852 | 1.38i | 5.716 | 35.46 | −15.80 | −143.93 | −311.49 | no |
| −2.0 | 17.464 | 1.18 | 1.069 | 1.43i | 5.619 | 34.86 | −17.29 | −146.74 | −315.65 | no |
| −1.0 | 17.643 | 0.29 | 0.527 | 1.48i | 5.590 | 34.69 | −17.40 | −146.87 | −315.81 | no |
| 0.0 | 17.821 | 0.00 | 0.000 | 1.56i | 5.535 | 34.35 | −18.25 | −148.45 | −318.12 | no |
| 1.0 | 17.999 | 0.28 | −0.504 | 1.57i | 5.483 | 34.02 | −19.07 | −150.00 | −320.41 | no |
| 2.0 | 18.177 | 1.11 | −0.982 | 1.57i | 5.438 | 33.74 | −19.65 | −151.12 | −322.12 | no |
| 3.5 | 18.444 | 3.31 | −1.646 | 1.61i | 5.378 | 33.37 | −20.31 | −152.40 | −324.07 | no |
| 5.0 | 18.712 | 6.56 | −2.228 | 1.71i | 5.317 | 32.99 | −21.33 | −154.35 | −326.97 | no |
| 7.0 | 19.068 | 12.22 | −2.819 | 1.78i | 5.251 | 32.58 | −22.35 | −156.26 | −329.77 | no |
| 9.5 | 19.514 | 20.44 | −3.044 | 1.68i | 5.215 | 32.36 | −23.17 | −157.81 | −332.06 | no |

Modes that are imaginary or under 0.1 THz are left out of the sums, and take their entropy with them. So the fit uses the longest run of volumes round the static one in which a real lowest mode keeps a third of its frequency, the share that is left out changes by under 0.05%, the cell relaxed, and the results lie on smooth curves.

Fewer than five volumes remain, or the least free energy lies outside them even at 0 K, so this route gives no value.

#### Error bars

The first-order calculation was repeated with a supercell of 1088 atoms, a mesh of 14×8×2 and strains of ±1.0%. Its lowest mode is 1.51i THz. At 300 K the two runs give the following.

| Run | α along a (10⁻⁶/K) | along b | along c | α volume | γ = αBV/Cv | Static B (GPa) | Cp (J/(K mol of atoms)) | Entropy (J/(K mol of atoms)) |
| --- | --- | --- | --- | --- | --- | --- | --- | --- |
| Main | 25.23 | 7.21 | 6.84 | 39.38 | 0.95 | 51.63 | 23.30 | 32.74 |
| Repeated | 9.38 | 8.84 | 10.56 | 28.32 | 0.68 | 51.61 | 23.15 | 32.74 |

| Value | Source | Arithmetic | Change |
| --- | --- | --- | --- |
| Volume expansion, first order (10⁻⁶/K) | supercell, mesh and strain | 28.32 − 39.38 | −11.06 |
| Grüneisen parameter, αBV/Cv | supercell, mesh and strain | 0.68 − 0.95 | −0.27 |
| Cp (J/(K mol of atoms)) | supercell, mesh and strain | 23.15 − 23.30 | −0.15 |
| Cp (J/(K mol of atoms)) | the expansion's bar | 2 × 11.06/39.38 × 0.28, which is Cp − Cv | 0.16 |
| Vibrational entropy (J/(K mol of atoms)) | supercell, mesh and strain | 32.74 − 32.74 | 0.00 |
| Static bulk modulus (GPa) | supercell, mesh and strain | 51.61 − 51.63 | −0.02 |

A value's bar is the root of the sum of the squares of its changes, and at least one in the last place that is printed.

### The polymorph's values

| At 300 K | Value | Error bar | The bar covers |
| --- | --- | --- | --- |
| Volume expansion, first order (10⁻⁶/K) | 39.4 | ±11.1 | supercell, mesh and strain |
| Grüneisen parameter, αBV/Cv | 0.95 | ±0.27 | supercell, mesh and strain |
| Cp (J/(K mol of atoms)) | 23.30 | ±0.22 | supercell, mesh and strain; the expansion's bar |
| Vibrational entropy (J/(K mol of atoms)) | 32.74 | ±0.01 | supercell, mesh and strain |
| Static bulk modulus (GPa) | 51.6 | ±0.1 | supercell, mesh and strain |
| Cp (J/(g K)) | 0.444 | ±0.004 | supercell, mesh and strain; the expansion's bar |
| Debye temperature of the hot limit, from the mean square frequency (K) | 383 | not calculated | nothing |

The linear expansion of S693 at 300 K, to first order and in 10⁻⁶/K, is:

| Run | Along a | Along b | Along c | Least principal value | Middle | Greatest |
| --- | --- | --- | --- | --- | --- | --- |
| Main | 25.2 | 7.2 | 6.8 | 6.7 | 7.5 | 25.2 |
| Repeated with other settings | 9.4 | 8.8 | 10.6 | 7.6 | 9.4 | 11.4 |

As a test, six supercells were drawn from the harmonic phonons' own distribution of displacements, with zero-point motion. This is the rms force that the harmonic constants miss in them, as a share of the whole, at the first of 100, 300 and 600 K where it passes 40%. The test's supercell is smaller than the phonons', and has harmonic constants of its own. A large share need not shift an element's mean frequency much.

| T (K) | All atoms of S693 | S | V | Fe | Te |
| --- | --- | --- | --- | --- | --- |
| 600 | 44% | 38% | 42% | 46% | 66% |

No bar covers anharmonicity beyond the quasi-harmonic level or the functional's error. The two runs' linear values differ by over half of their range, so the anisotropy isn't resolved. For S693 the route over volume gave too little to compare with, so the expansion's bar lacks the two theories' difference, which may be its largest part. For these phonons DFT's structure of S693 was relaxed afresh in the learned potential, which changed it by −1.0% in volume and up to 1.01 Å in an atom's place. The phonons are those of the result, which can differ from the search's structure too. With the force constants interpolated between the supercell's own wave vectors, S693 has imaginary modes down to 1.57i THz, which are left out of any sum that meets them. At q = (−1/4, 1/4, 0) in the conventional cell's reciprocal axes, interpolation gives 1.44i THz, and a supercell that holds that wave vector gives 1.86i THz. So the structure may distort when cold, and values that hang on the lowest modes are unsure. The potential has no spins, so magnetic order, its heat capacity and its coupling to the lattice are left out. In S693 44% of the rms force at 600 K isn't harmonic, so its values at that temperature and above are rough. No separate long-range electric term is added to the phonons, so the splitting of longitudinal from transverse optical modes is missing at Γ and rough near it. Values above room temperature assume that the phase survives. The electrons' heat capacity is left out.

Relaxed in the learned potential, S693 has the same structure as S604 and S651, with no atom over 0.01 Å from its counterpart. So these values are that one structure's, and can't tell those polymorphs apart.

## Inelastic neutron scattering of polymorph S693

The phonons here are calculated in the learned interatomic potential that was used for the structure search.

A neutron that creates a phonon loses that phonon's energy, so the scattering at each momentum transfer Q maps the spectrum. For one mode of angular frequency ω and eigenvector e, the strength is |Σ b·exp(−Q·U·Q/2)·(Q·e)/√m|²·(n + 1)·ħ/(2ω). Σ runs over the primitive cell's N atoms, b is the natural element's coherent scattering length in pymatgen's table, U the atom's mean square displacement, m its mass and n the mode's occupation. The dynamical matrix is taken at Q with the atoms' positions in its phases, so e already holds the phase factor through which the atoms interfere. S(Q, E) is the sum of the strengths in an energy bin, averaged over the directions of Q, and divided by N and by the bin's width. Modes under 0.1 THz are left out.

### Polymorph S693

The phonons are the learned potential's, from a supercell of 2108 atoms. In each of 40 shells of Q, 0.25 1/Å thick, 100 vectors were drawn at random. The table gives S(Q, E) in thousandths of fm² per meV and atom, averaged over ranges of Q in 1/Å. Empty rows are skipped. Below the optical modes the scattering comes from few of the vectors, and is the least sure. Warming fills the low modes, but its thermal factor also weakens every one-phonon line, so the warm spectrum can lie under the cold one at high energies.

| Energy (meV) | 20 K, Q 0 to 2 | 20 K, Q 2 to 4 | 20 K, Q 4 to 6 | 20 K, Q 6 to 8 | 20 K, Q 8 to 10 | 300 K, Q 2 to 10 |
| --- | --- | --- | --- | --- | --- | --- |
| 0.0 to 1.1 | 1.5 | 24.4 | 39.2 | 35.4 | 73.0 | 154.4 |
| 1.1 to 2.2 | 0.9 | 16.5 | 52.5 | 85.9 | 96.5 | 217.4 |
| 2.2 to 3.3 | 1.5 | 11.6 | 46.2 | 69.2 | 95.9 | 161.0 |
| 3.3 to 4.3 | 2.0 | 21.8 | 58.2 | 98.7 | 126.1 | 194.1 |
| 4.3 to 5.4 | 1.8 | 15.1 | 43.2 | 68.8 | 85.8 | 126.9 |
| 5.4 to 6.5 | 1.8 | 22.9 | 60.5 | 106.7 | 169.2 | 191.8 |
| 6.5 to 7.6 | 1.4 | 18.4 | 53.4 | 80.8 | 103.3 | 133.3 |
| 7.6 to 8.7 | 2.4 | 21.0 | 46.2 | 92.4 | 117.7 | 141.9 |
| 8.7 to 9.8 | 5.6 | 50.3 | 136.6 | 217.8 | 371.5 | 378.5 |
| 9.8 to 10.9 | 7.8 | 74.3 | 186.8 | 304.6 | 494.6 | 479.6 |
| 10.9 to 11.9 | 6.8 | 59.6 | 154.5 | 273.9 | 412.9 | 375.7 |
| 11.9 to 13.0 | 6.8 | 63.9 | 159.4 | 284.6 | 434.5 | 370.5 |
| 13.0 to 14.1 | 4.8 | 47.3 | 125.0 | 234.5 | 347.8 | 279.7 |
| 14.1 to 15.2 | 5.1 | 58.0 | 148.3 | 272.2 | 390.5 | 306.4 |
| 15.2 to 16.3 | 5.5 | 63.6 | 168.0 | 285.8 | 430.5 | 319.0 |
| 16.3 to 17.4 | 5.0 | 40.4 | 95.9 | 174.1 | 263.8 | 185.1 |
| 17.4 to 18.5 | 3.6 | 23.5 | 60.3 | 111.8 | 191.1 | 116.6 |
| 18.5 to 19.5 | 3.7 | 25.5 | 61.9 | 118.5 | 172.7 | 111.6 |
| 19.5 to 20.6 | 3.8 | 23.6 | 54.3 | 112.5 | 161.3 | 100.0 |
| 20.6 to 21.7 | 1.7 | 10.9 | 20.6 | 46.0 | 69.2 | 38.7 |
| 21.7 to 22.8 | 1.9 | 12.2 | 25.6 | 44.1 | 79.5 | 37.5 |
| 22.8 to 23.9 | 0.8 | 5.9 | 12.2 | 26.4 | 33.5 | 21.0 |
| 23.9 to 25.0 | 0.9 | 4.9 | 15.0 | 25.8 | 37.9 | 22.4 |
| 25.0 to 26.1 | 0.6 | 3.0 | 9.1 | 20.8 | 26.7 | 15.5 |
| 26.1 to 27.1 | 0.7 | 3.4 | 9.2 | 18.1 | 27.4 | 15.0 |
| 27.1 to 28.2 | 1.0 | 3.3 | 10.4 | 20.4 | 31.4 | 16.6 |
| 28.2 to 29.3 | 0.7 | 4.2 | 12.8 | 23.5 | 36.5 | 19.4 |
| 29.3 to 30.4 | 1.2 | 5.1 | 17.4 | 30.2 | 47.2 | 24.5 |
| 30.4 to 31.5 | 1.4 | 5.6 | 18.0 | 35.2 | 51.2 | 26.6 |
| 31.5 to 32.6 | 1.6 | 5.2 | 17.1 | 30.7 | 46.0 | 23.6 |
| 32.6 to 33.7 | 1.8 | 5.4 | 17.6 | 33.1 | 46.5 | 23.9 |
| 33.7 to 34.8 | 1.6 | 5.3 | 15.9 | 32.2 | 48.6 | 23.4 |
| 34.8 to 35.8 | 1.6 | 5.6 | 15.5 | 32.3 | 47.9 | 23.0 |
| 35.8 to 36.9 | 1.5 | 6.1 | 14.6 | 29.6 | 48.2 | 22.2 |
| 36.9 to 38.0 | 1.2 | 4.8 | 12.2 | 23.7 | 38.7 | 18.0 |
| 38.0 to 39.1 | 1.1 | 3.5 | 10.4 | 20.9 | 29.4 | 14.7 |
| 39.1 to 40.2 | 1.3 | 4.0 | 12.2 | 21.7 | 34.0 | 16.0 |
| 40.2 to 41.3 | 0.3 | 1.3 | 3.4 | 6.2 | 10.2 | 4.5 |
| 41.3 to 42.4 | 0.0 | 0.3 | 0.6 | 1.2 | 1.8 | 0.8 |

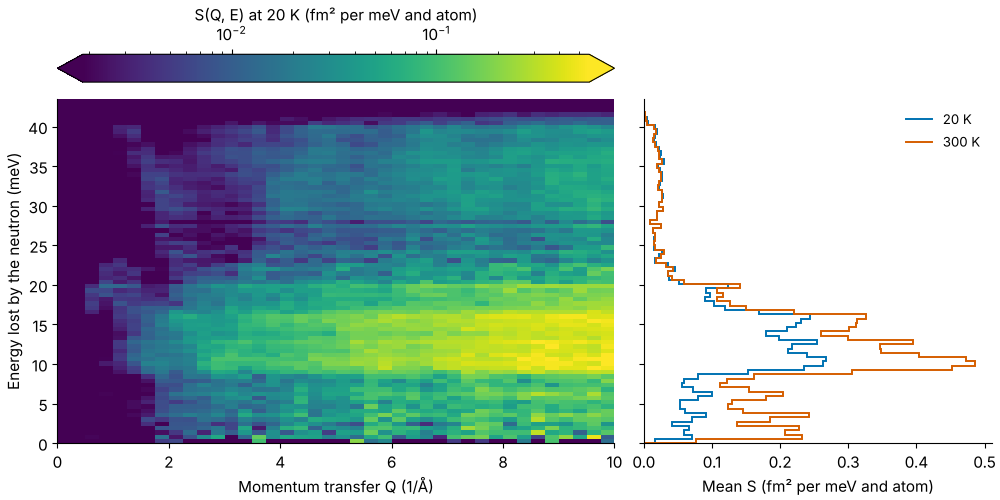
The coherent one-phonon scattering by a powder of S693 at 20 K (left, on a logarithmic scale), and its mean over Q from 2 to 10 1/Å at two temperatures (right). The speckle comes from sampling 100 vectors in each shell of Q.

These are the peaks of the mean spectrum at 20 K. A peak is a bin, 0.54 meV wide, that stands over three combined standard errors above the dip between it and any higher one. The search starts after the first bin that lies wholly above 0.1 THz, and at most the ten highest are listed.

| Energy (meV) | THz | S (fm² per meV and atom) | Standard error of S over ten batches of directions |
| --- | --- | --- | --- |
| 3.5 | 0.85 | 0.0915 | ±0.0030 |
| 6.2 | 1.51 | 0.1002 | ±0.0064 |
| 10.6 | 2.56 | 0.2677 | ±0.0057 |
| 12.8 | 3.09 | 0.2544 | ±0.0074 |
| 16.0 | 3.87 | 0.2438 | ±0.0067 |
| 19.8 | 4.79 | 0.1240 | ±0.0042 |
| 29.6 | 7.16 | 0.0278 | ±0.0013 |
| 31.2 | 7.55 | 0.0281 | ±0.0007 |
| 33.9 | 8.21 | 0.0273 | ±0.0007 |
| 35.6 | 8.60 | 0.0292 | ±0.0007 |

### Limits

As a test, six supercells were drawn from the harmonic phonons' own distribution of displacements, with zero-point motion. This is the rms force that the harmonic constants miss in them, as a share of the whole, at the first of 100, 300 and 600 K where it passes 40%. The test's supercell is smaller than the phonons', and has harmonic constants of its own. A large share need not shift an element's mean frequency much.

| T (K) | All atoms of S693 | S | V | Fe | Te |
| --- | --- | --- | --- | --- | --- |
| 600 | 44% | 38% | 42% | 46% | 66% |

The bars cover the sampling alone. Incoherent scattering, absorption, scattering by several phonons and the modes' widths are left out, as is which Q and E an instrument can reach. For these phonons DFT's structure of S693 was relaxed afresh in the learned potential, which changed it by −1.0% in volume and up to 1.01 Å in an atom's place. The phonons are those of the result, which can differ from the search's structure too. With the force constants interpolated between the supercell's own wave vectors, S693 has imaginary modes down to 1.57i THz, which are left out of any sum that meets them. At q = (−1/4, 1/4, 0) in the conventional cell's reciprocal axes, interpolation gives 1.44i THz, and a supercell that holds that wave vector gives 1.86i THz. So the structure may distort when cold, and values that hang on the lowest modes are unsure. In S693 44% of the rms force at 600 K isn't harmonic, so its values at that temperature and above are rough. No separate long-range electric term is added to the phonons, so the splitting of longitudinal from transverse optical modes is missing at Γ and rough near it. The potential has no spins, and magnetic scattering is left out.

Relaxed in the learned potential, S693 has the same structure as S604 and S651, with no atom over 0.01 Å from its counterpart. So these values are that one structure's, and can't tell those polymorphs apart.

## Powder patterns and thermal motion of polymorph S693

DFT here is VASP in r²SCAN+rVV10.

The phonons here are calculated in the learned interatomic potential that was used for the structure search.

A powder pattern is how a laboratory would recognise the phase. The lines' places follow from the cell by Bragg's law, λ = 2d sin θ, and their strengths from the structure factor F = Σ f·exp(−2π² g·U·g)·exp(2πi g·r), summed over the atoms. Here g is the reciprocal vector of length 1/d, r an atom's place, U its tensor of mean square displacements, and f its scattering strength. For X-rays f starts at the atomic number and falls with sin θ/λ, and for neutrons it's a fixed length, which doesn't grow with the atomic number. Both come from standard tables for neutral, natural atoms. The wavelength is set to λ = 1.5406 Å (copper Kα₁) throughout.

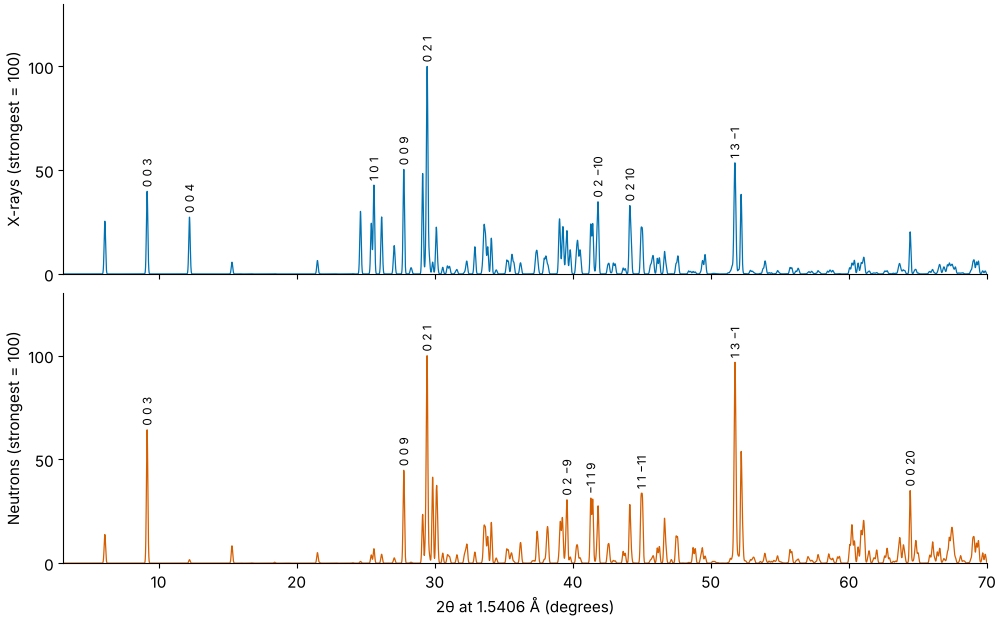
The calculated powder pattern of S693, for X-rays (top) and neutrons (bottom). Lines are given a full width of 0.12°, and some strong peaks are labelled, in the conventional cell of S693, by the reflection that adds the most at their top.

### Polymorph S693

DFT's static cell, in P1, has a = 3.473, b = 6.116 and c = 28.854 Å, with α = 92.9°, β = 90.2° and γ = 90.1°. The thermal strain comes from the learned potential's phonons in twelve strained cells. To first order it is the elastic compliance times Σ E·γ/V, where E is a mode's energy with its zero-point part, γ its Grüneisen tensor and V the volume. At 300 K that gives 0.84%, 0.28% and 0.26% along a, b and c. The cell then has a = 3.502, b = 6.134 and c = 28.929 Å, with α = 92.9°, β = 90.2° and γ = 90.1°, which is 1.4% larger in volume. The fractional coordinates are left as DFT's.

#### Thermal motion

An atom of mass m has U = Σ E·e·e*/(m·ω²), averaged over the mesh's wave vectors and summed over the branches, where E is a mode's energy with its zero-point part and e the atom's part of its eigenvector. These come from the learned potential's harmonic phonons, on a mesh of 20×12×2. A finite mesh misses a little of the longest waves' motion. At 300 K the distinct sites have the following, in Å², with B = 8π²U for the mean.

| Element and Wyckoff letter | x | y | z | Least U | Middle | Greatest | Mean U | B |
| --- | --- | --- | --- | --- | --- | --- | --- | --- |
| S a | 0.3769 | 0.2467 | 0.8446 | 0.0101 | 0.0104 | 0.0105 | 0.0103 | 0.81 |
| S a | 0.3629 | 0.7780 | 0.1559 | 0.0101 | 0.0103 | 0.0104 | 0.0103 | 0.81 |
| S a | 0.8751 | 0.0603 | 0.7488 | 0.0074 | 0.0075 | 0.0080 | 0.0077 | 0.60 |
| S a | 0.8653 | 0.6364 | 0.2515 | 0.0074 | 0.0075 | 0.0080 | 0.0076 | 0.60 |
| S a | 0.3723 | 0.2118 | 0.6514 | 0.0072 | 0.0073 | 0.0090 | 0.0078 | 0.62 |
| S a | 0.3697 | 0.8186 | 0.3495 | 0.0071 | 0.0073 | 0.0089 | 0.0078 | 0.61 |
| S a | 0.8668 | 0.6650 | 0.4494 | 0.0081 | 0.0085 | 0.0092 | 0.0086 | 0.68 |
| S a | 0.3717 | 0.1760 | 0.4503 | 0.0081 | 0.0084 | 0.0092 | 0.0086 | 0.68 |
| S a | 0.8774 | 0.7489 | 0.8458 | 0.0098 | 0.0099 | 0.0107 | 0.0102 | 0.80 |
| S a | 0.8639 | 0.2763 | 0.1559 | 0.0098 | 0.0099 | 0.0107 | 0.0101 | 0.80 |
| S a | 0.3743 | 0.5611 | 0.7490 | 0.0074 | 0.0076 | 0.0078 | 0.0076 | 0.60 |
| S a | 0.3639 | 0.1367 | 0.2525 | 0.0074 | 0.0075 | 0.0078 | 0.0076 | 0.60 |
| S a | 0.8719 | 0.7075 | 0.6504 | 0.0071 | 0.0073 | 0.0090 | 0.0078 | 0.62 |
| S a | 0.8628 | 0.3180 | 0.3485 | 0.0071 | 0.0073 | 0.0089 | 0.0078 | 0.61 |
| S a | 0.3722 | 0.5301 | 0.5503 | 0.0071 | 0.0073 | 0.0088 | 0.0077 | 0.61 |
| S a | 0.8701 | 0.0206 | 0.5492 | 0.0071 | 0.0073 | 0.0088 | 0.0077 | 0.61 |
| V a | 0.3766 | 0.9018 | 0.8019 | 0.0098 | 0.0127 | 0.0142 | 0.0123 | 0.97 |
| V a | 0.3665 | 0.4551 | 0.1989 | 0.0098 | 0.0127 | 0.0142 | 0.0123 | 0.97 |
| V a | 0.8760 | 0.4104 | 0.8026 | 0.0097 | 0.0135 | 0.0139 | 0.0124 | 0.98 |
| V a | 0.8644 | 0.9565 | 0.1990 | 0.0096 | 0.0135 | 0.0139 | 0.0123 | 0.97 |
| Fe a | 0.3736 | 0.8780 | 0.7019 | 0.0100 | 0.0122 | 0.0124 | 0.0115 | 0.91 |
| Fe a | 0.3610 | 0.4846 | 0.2985 | 0.0100 | 0.0121 | 0.0123 | 0.0115 | 0.91 |
| Fe a | 0.3707 | 0.8723 | 0.6006 | 0.0099 | 0.0119 | 0.0122 | 0.0113 | 0.89 |
| Fe a | 0.3565 | 0.4961 | 0.3981 | 0.0108 | 0.0121 | 0.0124 | 0.0118 | 0.93 |
| Fe a | 0.3670 | 0.8524 | 0.4981 | 0.0108 | 0.0120 | 0.0124 | 0.0117 | 0.93 |
| Fe a | 0.8730 | 0.3906 | 0.7019 | 0.0099 | 0.0123 | 0.0129 | 0.0117 | 0.93 |
| Fe a | 0.8662 | 0.9675 | 0.2977 | 0.0100 | 0.0122 | 0.0129 | 0.0117 | 0.92 |
| Fe a | 0.8703 | 0.3593 | 0.5984 | 0.0099 | 0.0118 | 0.0124 | 0.0114 | 0.90 |
| Fe a | 0.8756 | 0.9946 | 0.4015 | 0.0108 | 0.0121 | 0.0126 | 0.0118 | 0.94 |
| Fe a | 0.8721 | 0.3500 | 0.5046 | 0.0108 | 0.0120 | 0.0125 | 0.0118 | 0.93 |
| Te a | 0.3699 | 0.2639 | 0.9505 | 0.0128 | 0.0173 | 0.0696 | 0.0332 | 2.62 |
| Te a | 0.3721 | 0.2850 | 0.0487 | 0.0128 | 0.0172 | 0.0698 | 0.0333 | 2.63 |
| Te a | 0.3729 | 0.7839 | 0.0495 | 0.0126 | 0.0171 | 0.0678 | 0.0325 | 2.57 |
| Te a | 0.3709 | 0.7643 | 0.9514 | 0.0126 | 0.0171 | 0.0677 | 0.0325 | 2.56 |

| T (K) | Mean U of S | Mean U of V | Mean U of Fe | Mean U of Te |
| --- | --- | --- | --- | --- |
| 0 | 0.0026 | 0.0027 | 0.0026 | 0.0024 |
| 100 | 0.0037 | 0.0047 | 0.0045 | 0.0112 |
| 200 | 0.0060 | 0.0084 | 0.0079 | 0.0220 |
| 300 | 0.0084 | 0.0123 | 0.0116 | 0.0329 |
| 400 | 0.0110 | 0.0163 | 0.0154 | 0.0438 |
| 600 | 0.0163 | 0.0242 | 0.0229 | 0.0656 |
| 900 | 0.0243 | 0.0362 | 0.0342 | 0.0983 |

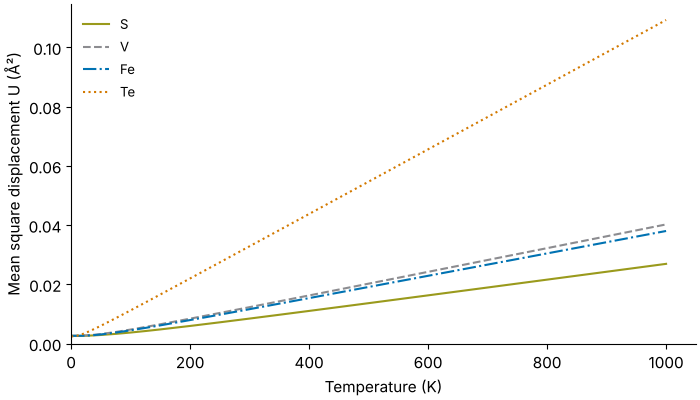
The harmonic mean square displacement along one direction in S693, averaged over directions and over each element's atoms. What remains at 0 K is zero-point motion.

#### The strongest X-ray line, worked through

For 0 0 9, d = 3.2102 Å, so 2θ = 27.77° and sin θ/λ = 0.1558 per Å. Each element's sum is over its atoms in the calculated cell of 34, and holds their phases and thermal factors.

| Element | f (electrons) | Sum, real part | Imaginary part |
| --- | --- | --- | --- |
| S | 12.40 | 2.725 | −0.159 |
| V | 18.46 | 0.860 | 0.030 |
| Fe | 21.61 | −6.669 | −0.081 |
| Te | 44.46 | −3.638 | −0.002 |

Adding f times each sum gives |F| = 256.2 electrons. The line's strength is |F|² times the number of equivalent reflections, 2, times the Lorentz and polarisation factor (1 + cos²2θ)/(sin²θ·cos θ) = 31.9. Neutrons have the same form without the factor 1 + cos²2θ.

#### Lines

From 2θ = 3.1° to 70°, 319 distinct reflections reach 1% of the strongest for X-rays or for neutrons. These are the 150 strongest. Reflections that overlap are listed apart.

| h k l | d (Å) | 2θ (°) | Equivalents | X-ray F (electrons) | X-ray strength (strongest = 100) | Neutron F (fm) | Neutron strength (strongest = 100) |
| --- | --- | --- | --- | --- | --- | --- | --- |
| 0 0 2 | 14.4459 | 6.11 | 2 | 38.8 | 50.4 | 9.6 | 21.5 |
| 0 0 3 | 9.6306 | 9.18 | 2 | 73.1 | 78.9 | 31.0 | 100.0 |
| 0 0 4 | 7.2229 | 12.24 | 2 | 81.1 | 54.3 | 6.7 | 2.6 |
| 0 0 5 | 5.7783 | 15.32 | 2 | 46.2 | 11.2 | 18.6 | 13.0 |
| 0 0 7 | 4.1274 | 21.51 | 2 | 70.2 | 12.8 | 20.2 | 7.9 |
| 0 0 8 | 3.6115 | 24.63 | 2 | 174.6 | 59.8 | 9.4 | 1.3 |
| 1 0 0 | 3.5017 | 25.42 | 2 | 162.2 | 48.3 | 20.8 | 6.1 |
| 1 0 −1 | 3.4776 | 25.59 | 2 | 153.2 | 42.5 | 19.1 | 5.0 |
| 1 0 1 | 3.4750 | 25.61 | 2 | 155.9 | 43.9 | 20.8 | 6.0 |
| 1 0 −2 | 3.4056 | 26.15 | 2 | 133.0 | 30.6 | 17.6 | 4.1 |
| 1 0 2 | 3.4008 | 26.18 | 2 | 126.8 | 27.7 | 15.2 | 3.0 |
| 1 0 −3 | 3.2942 | 27.05 | 2 | 97.8 | 15.4 | 12.9 | 2.1 |
| 1 0 3 | 3.2877 | 27.10 | 2 | 99.5 | 15.9 | 14.2 | 2.5 |
| 0 0 9 | 3.2102 | 27.77 | 2 | 256.2 | 100.0 | 76.7 | 69.7 |
| 0 2 0 | 3.0628 | 29.13 | 2 | 213.8 | 62.9 | 53.8 | 31.3 |
| 0 2 −1 | 3.0621 | 29.14 | 2 | 155.8 | 33.3 | 22.1 | 5.3 |
| 1 −1 0 | 3.0419 | 29.34 | 2 | 70.6 | 6.7 | 31.8 | 10.8 |
| 1 1 0 | 3.0382 | 29.37 | 2 | 62.9 | 5.3 | 29.7 | 9.4 |
| 1 −1 1 | 3.0323 | 29.43 | 2 | 160.4 | 34.6 | 59.9 | 38.1 |
| 1 1 −1 | 3.0304 | 29.45 | 2 | 160.8 | 34.8 | 59.0 | 36.9 |
| 0 2 1 | 3.0296 | 29.46 | 2 | 226.4 | 68.8 | 72.5 | 55.6 |
| 0 2 −2 | 3.0276 | 29.48 | 2 | 224.5 | 67.6 | 51.5 | 28.1 |
| −1 1 1 | 3.0181 | 29.57 | 2 | 82.3 | 9.0 | 17.9 | 3.4 |
| 1 1 1 | 3.0128 | 29.63 | 2 | 85.7 | 9.7 | 20.1 | 4.2 |
| 1 −1 2 | 2.9902 | 29.86 | 2 | 62.5 | 5.1 | 55.0 | 31.3 |
| 1 1 −2 | 2.9900 | 29.86 | 2 | 68.9 | 6.2 | 56.7 | 33.2 |
| 0 2 2 | 2.9658 | 30.11 | 2 | 145.3 | 27.1 | 37.8 | 14.5 |
| −1 1 2 | 2.9632 | 30.14 | 2 | 79.4 | 8.1 | 49.2 | 24.5 |
| 0 2 −3 | 2.9626 | 30.14 | 2 | 85.0 | 9.2 | 31.9 | 10.3 |
| 1 1 2 | 2.9566 | 30.20 | 2 | 78.7 | 7.9 | 49.5 | 24.8 |
| 0 0 10 | 2.8892 | 30.93 | 2 | 78.1 | 7.4 | 23.6 | 5.4 |
| 1 1 4 | 2.7730 | 32.26 | 2 | 40.9 | 1.8 | 26.4 | 6.2 |
| 0 2 −5 | 2.7649 | 32.35 | 2 | 85.3 | 8.0 | 36.4 | 11.8 |
| 1 1 −5 | 2.7206 | 32.90 | 2 | 116.6 | 14.4 | 22.8 | 4.5 |
| 1 −1 5 | 2.7171 | 32.94 | 2 | 115.6 | 14.1 | 23.2 | 4.6 |
| 1 0 −7 | 2.6743 | 33.48 | 2 | 85.5 | 7.5 | 13.0 | 1.4 |
| −1 1 5 | 2.6670 | 33.58 | 2 | 180.7 | 33.1 | 52.7 | 23.0 |
| 1 0 7 | 2.6661 | 33.59 | 2 | 91.6 | 8.5 | 15.0 | 1.9 |
| 1 1 5 | 2.6588 | 33.68 | 2 | 182.5 | 33.5 | 53.1 | 23.3 |
| 0 2 −6 | 2.6460 | 33.85 | 2 | 156.6 | 24.4 | 48.1 | 18.9 |
| 0 0 11 | 2.6265 | 34.11 | 2 | 186.9 | 34.2 | 61.6 | 30.6 |
| −1 1 6 | 2.5459 | 35.22 | 2 | 116.4 | 12.4 | 36.3 | 10.0 |
| 1 1 6 | 2.5378 | 35.34 | 2 | 111.8 | 11.3 | 34.9 | 9.2 |
| 0 2 −7 | 2.5217 | 35.57 | 2 | 105.9 | 10.0 | 27.4 | 5.6 |
| 1 0 −8 | 2.5179 | 35.63 | 2 | 112.8 | 11.3 | 15.4 | 1.8 |
| 1 0 8 | 2.5101 | 35.74 | 2 | 107.4 | 10.2 | 13.1 | 1.3 |
| 1 1 −7 | 2.4800 | 36.19 | 2 | 90.3 | 7.0 | 36.6 | 9.7 |
| 1 −1 7 | 2.4755 | 36.26 | 2 | 86.0 | 6.3 | 36.8 | 9.7 |
| 0 0 12 | 2.4076 | 37.32 | 2 | 135.5 | 14.8 | 7.8 | 0.4 |
| 0 2 7 | 2.4018 | 37.41 | 2 | 149.4 | 17.8 | 54.4 | 20.1 |
| 0 2 −8 | 2.3968 | 37.49 | 2 | 91.5 | 6.7 | 40.2 | 11.0 |
| 1 0 −9 | 2.3700 | 37.93 | 2 | 134.7 | 14.1 | 19.8 | 2.6 |
| 1 0 9 | 2.3627 | 38.06 | 2 | 139.6 | 15.0 | 22.4 | 3.3 |
| 1 1 −8 | 2.3575 | 38.14 | 2 | 86.3 | 5.7 | 52.7 | 18.2 |
| 1 −1 8 | 2.3529 | 38.22 | 2 | 92.2 | 6.5 | 53.2 | 18.5 |
| 1 −2 0 | 2.3070 | 39.01 | 2 | 139.3 | 14.1 | 18.6 | 2.2 |
| 1 −2 1 | 2.3063 | 39.02 | 2 | 136.8 | 13.6 | 19.1 | 2.3 |
| 1 2 −1 | 2.3039 | 39.07 | 2 | 138.3 | 13.9 | 19.6 | 2.4 |
| 1 2 0 | 2.3038 | 39.07 | 2 | 141.4 | 14.5 | 19.7 | 2.4 |
| −1 1 8 | 2.3011 | 39.11 | 2 | 101.9 | 7.5 | 64.9 | 26.4 |
| 1 1 8 | 2.2936 | 39.25 | 2 | 107.9 | 8.4 | 66.6 | 27.7 |
| −1 2 1 | 2.2931 | 39.26 | 2 | 134.1 | 12.9 | 21.7 | 2.9 |
| 1 −2 2 | 2.2911 | 39.29 | 2 | 124.6 | 11.1 | 18.9 | 2.2 |
| 1 2 −2 | 2.2894 | 39.32 | 2 | 122.5 | 10.7 | 17.5 | 1.9 |
| 1 2 1 | 2.2892 | 39.33 | 2 | 127.2 | 11.6 | 18.7 | 2.2 |
| 0 2 8 | 2.2794 | 39.50 | 2 | 145.7 | 15.0 | 43.1 | 11.5 |
| 0 2 −9 | 2.2745 | 39.59 | 2 | 230.9 | 37.6 | 85.4 | 44.8 |
| −1 2 2 | 2.2654 | 39.76 | 2 | 95.3 | 6.3 | 12.1 | 0.9 |
| 1 −2 3 | 2.2622 | 39.82 | 2 | 96.4 | 6.5 | 15.0 | 1.4 |
| 1 2 −3 | 2.2613 | 39.83 | 2 | 100.9 | 7.1 | 16.2 | 1.6 |
| 1 2 2 | 2.2609 | 39.84 | 2 | 102.3 | 7.3 | 15.1 | 1.4 |
| 1 1 −9 | 2.2380 | 40.26 | 2 | 162.0 | 17.8 | 40.8 | 9.9 |
| 1 −1 9 | 2.2333 | 40.35 | 2 | 157.5 | 16.8 | 38.6 | 8.8 |
| 1 0 −10 | 2.2319 | 40.38 | 2 | 138.0 | 12.9 | 19.7 | 2.3 |
| 1 0 10 | 2.2252 | 40.51 | 2 | 139.0 | 12.9 | 20.8 | 2.5 |
| 0 0 13 | 2.2224 | 40.56 | 2 | 95.2 | 6.1 | 11.6 | 0.8 |
| −1 1 9 | 2.1836 | 41.31 | 2 | 269.8 | 46.7 | 91.6 | 47.7 |
| 1 1 9 | 2.1765 | 41.45 | 2 | 269.3 | 46.2 | 90.5 | 46.4 |
| 0 2 9 | 2.1618 | 41.75 | 2 | 208.7 | 27.3 | 40.7 | 9.3 |
| 0 2 −10 | 2.1571 | 41.84 | 2 | 319.1 | 63.5 | 86.1 | 41.2 |
| 1 1 −10 | 2.1235 | 42.54 | 2 | 107.7 | 7.0 | 43.9 | 10.4 |
| 1 −1 10 | 2.1189 | 42.64 | 2 | 119.4 | 8.5 | 47.4 | 12.1 |
| 1 0 −11 | 2.1043 | 42.95 | 2 | 131.2 | 10.1 | 19.4 | 2.0 |
| 1 0 11 | 2.0980 | 43.08 | 2 | 126.3 | 9.3 | 17.8 | 1.7 |
| −1 1 10 | 2.0717 | 43.66 | 2 | 99.3 | 5.6 | 41.1 | 8.7 |
| 1 1 10 | 2.0651 | 43.80 | 2 | 86.6 | 4.2 | 37.4 | 7.2 |
| 0 2 10 | 2.0503 | 44.14 | 2 | 327.7 | 59.4 | 91.4 | 42.3 |
| 0 2 −11 | 2.0458 | 44.24 | 2 | 208.9 | 24.0 | 41.5 | 8.7 |
| 1 1 −11 | 2.0150 | 44.95 | 2 | 268.1 | 38.1 | 94.9 | 44.2 |
| 1 −1 11 | 2.0106 | 45.06 | 2 | 265.6 | 37.2 | 95.1 | 44.2 |
| 1 0 −12 | 1.9868 | 45.62 | 2 | 114.8 | 6.8 | 18.7 | 1.7 |
| 1 0 12 | 1.9811 | 45.76 | 2 | 119.6 | 7.3 | 21.4 | 2.2 |
| −1 1 11 | 1.9662 | 46.13 | 2 | 171.7 | 14.8 | 49.0 | 11.3 |
| 1 1 11 | 1.9601 | 46.28 | 2 | 175.5 | 15.3 | 51.4 | 12.3 |
| 0 2 11 | 1.9455 | 46.65 | 2 | 204.8 | 20.5 | 83.8 | 32.3 |
| 0 2 −12 | 1.9414 | 46.75 | 2 | 130.1 | 8.2 | 48.6 | 10.8 |
| 1 1 −12 | 1.9131 | 47.49 | 2 | 92.0 | 4.0 | 62.8 | 17.6 |
| 1 −1 12 | 1.9089 | 47.60 | 2 | 87.0 | 3.5 | 60.2 | 16.1 |
| −1 1 12 | 1.8675 | 48.72 | 2 | 72.2 | 2.3 | 51.8 | 11.5 |
| 1 1 12 | 1.8619 | 48.88 | 2 | 65.3 | 1.9 | 50.3 | 10.8 |
| 0 2 −13 | 1.8439 | 49.39 | 2 | 133.7 | 7.7 | 48.7 | 9.9 |
| −1 2 9 | 1.8420 | 49.44 | 2 | 126.1 | 6.8 | 21.6 | 1.9 |
| 1 2 −10 | 1.8377 | 49.56 | 2 | 128.4 | 7.0 | 21.9 | 2.0 |
| 1 2 9 | 1.8370 | 49.58 | 2 | 126.2 | 6.8 | 21.1 | 1.8 |
| 1 −2 10 | 1.8355 | 49.63 | 2 | 130.1 | 7.2 | 23.2 | 2.2 |
| 1 −3 1 | 1.7663 | 51.71 | 2 | 297.3 | 34.1 | 113.8 | 50.1 |
| 1 −3 0 | 1.7650 | 51.75 | 2 | 266.6 | 27.4 | 107.2 | 44.4 |
| 1 3 −1 | 1.7644 | 51.77 | 2 | 306.1 | 36.1 | 116.5 | 52.4 |
| 1 3 0 | 1.7628 | 51.82 | 2 | 255.5 | 25.1 | 104.1 | 41.8 |
| 2 0 0 | 1.7509 | 52.20 | 2 | 446.5 | 75.3 | 143.9 | 78.9 |
| 2 0 −1 | 1.7480 | 52.29 | 2 | 44.1 | 0.7 | 57.4 | 12.5 |
| 2 0 1 | 1.7473 | 52.32 | 2 | 16.9 | 0.1 | 48.8 | 9.0 |
| 1 1 −15 | 1.6477 | 55.75 | 2 | 132.8 | 5.7 | 49.1 | 8.3 |
| 1 −1 15 | 1.6442 | 55.87 | 2 | 132.2 | 5.7 | 49.0 | 8.2 |
| 2 0 −9 | 1.5391 | 60.06 | 2 | 143.8 | 5.7 | 63.9 | 12.5 |
| 1 3 −10 | 1.5362 | 60.19 | 2 | 81.4 | 1.8 | 51.4 | 8.1 |
| 1 −3 10 | 1.5354 | 60.22 | 2 | 81.3 | 1.8 | 50.8 | 7.9 |
| 2 0 9 | 1.5351 | 60.24 | 2 | 148.5 | 6.0 | 65.0 | 12.9 |
| 0 4 −2 | 1.5310 | 60.41 | 2 | 183.9 | 9.2 | 69.2 | 14.5 |
| 0 4 1 | 1.5252 | 60.67 | 2 | 171.6 | 7.9 | 56.4 | 9.6 |
| 2 −2 0 | 1.5209 | 60.86 | 2 | 121.9 | 4.0 | 45.3 | 6.1 |
| 0 0 19 | 1.5206 | 60.87 | 2 | 1.7 | 0.0 | 47.4 | 6.7 |
| −1 3 9 | 1.5197 | 60.91 | 2 | 76.4 | 1.6 | 47.5 | 6.8 |
| 2 2 0 | 1.5191 | 60.94 | 2 | 129.0 | 4.4 | 49.2 | 7.2 |
| −2 2 1 | 1.5170 | 61.03 | 2 | 136.8 | 5.0 | 64.5 | 12.4 |
| 1 3 9 | 1.5164 | 61.06 | 2 | 76.1 | 1.5 | 47.1 | 6.6 |
| 2 −2 2 | 1.5162 | 61.07 | 2 | 130.7 | 4.5 | 44.4 | 5.9 |
| 2 2 1 | 1.5148 | 61.13 | 2 | 127.9 | 4.3 | 63.1 | 11.8 |
| 2 2 −6 | 1.4605 | 63.66 | 2 | 115.2 | 3.2 | 46.7 | 6.1 |
| 2 0 −11 | 1.4589 | 63.74 | 2 | 104.3 | 2.6 | 51.3 | 7.4 |
| 2 0 11 | 1.4548 | 63.94 | 2 | 99.5 | 2.4 | 49.3 | 6.8 |
| 0 0 20 | 1.4446 | 64.45 | 2 | 413.3 | 40.2 | 140.5 | 54.4 |
| 0 4 −8 | 1.4364 | 64.86 | 2 | 110.8 | 2.9 | 53.6 | 7.8 |
| 1 1 −18 | 1.4359 | 64.89 | 2 | 57.7 | 0.8 | 47.1 | 6.1 |
| 1 −1 18 | 1.4330 | 65.03 | 2 | 59.7 | 0.8 | 46.7 | 5.9 |
| 2 2 7 | 1.4129 | 66.08 | 2 | 86.8 | 1.7 | 47.5 | 6.0 |
| −1 1 18 | 1.4066 | 66.41 | 2 | 55.4 | 0.7 | 55.1 | 8.0 |
| 1 1 18 | 1.4031 | 66.59 | 2 | 59.3 | 0.8 | 56.1 | 8.3 |
| 0 2 18 | 1.3929 | 67.15 | 2 | 162.8 | 5.7 | 48.0 | 6.0 |
| 0 2 −19 | 1.3904 | 67.28 | 2 | 167.6 | 6.0 | 70.8 | 13.0 |
| 2 2 −9 | 1.3882 | 67.41 | 2 | 153.2 | 5.0 | 78.6 | 16.0 |
| 2 −2 9 | 1.3866 | 67.49 | 2 | 155.0 | 5.1 | 78.9 | 16.1 |
| 0 4 8 | 1.3848 | 67.59 | 2 | 138.2 | 4.1 | 72.2 | 13.4 |
| 0 4 −10 | 1.3825 | 67.72 | 2 | 176.4 | 6.6 | 39.9 | 4.1 |
| 2 2 −10 | 1.3603 | 68.98 | 2 | 215.9 | 9.5 | 79.5 | 15.9 |
| 2 −2 10 | 1.3585 | 69.08 | 2 | 208.6 | 8.8 | 75.3 | 14.2 |
| 0 4 9 | 1.3557 | 69.25 | 2 | 235.0 | 11.2 | 76.1 | 14.4 |
| 0 4 −11 | 1.3532 | 69.39 | 2 | 245.2 | 12.1 | 81.1 | 16.3 |
| −1 1 19 | 1.3480 | 69.70 | 2 | 108.6 | 2.4 | 53.2 | 7.0 |
| 1 1 19 | 1.3449 | 69.89 | 2 | 106.3 | 2.2 | 51.5 | 6.5 |

### Limits

As a test, six supercells were drawn from the harmonic phonons' own distribution of displacements, with zero-point motion. This is the rms force that the harmonic constants miss in them, as a share of the whole, at the first of 100, 300 and 600 K where it passes 40%. The test's supercell is smaller than the phonons', and has harmonic constants of its own. A large share need not shift an element's mean frequency much.

| T (K) | All atoms of S693 | S | V | Fe | Te |
| --- | --- | --- | --- | --- | --- |
| 600 | 44% | 38% | 42% | 46% | 66% |

Texture, absorption, anomalous scattering and diffuse scattering are left out. The peaks' angles have no error bar, since the learned potential's relaxed structure is too far from DFT's for their lines to be compared. The neutron pattern is the nuclei's alone, with no magnetic lines. For these phonons DFT's structure of S693 was relaxed afresh in the learned potential, which changed it by −1.0% in volume and up to 1.01 Å in an atom's place. Only the thermal motion and expansion come from the result, which can differ from the search's structure too. With the force constants interpolated between the supercell's own wave vectors, S693 has imaginary modes down to 1.57i THz, which are left out of any sum that meets them. At q = (−1/4, 1/4, 0) in the conventional cell's reciprocal axes, interpolation gives 1.44i THz, and a supercell that holds that wave vector gives 1.86i THz. So the structure may distort when cold, and values that hang on the lowest modes are unsure. In S693 44% of the rms force at 600 K isn't harmonic, so its values at that temperature and above are rough. No separate long-range electric term is added to the phonons, so the splitting of longitudinal from transverse optical modes is missing at Γ and rough near it. Fluorescence from Fe would raise the background at this wavelength (copper Kα₁).

Relaxed in the learned potential, S693 has the same structure as S604 and S651, with no atom over 0.01 Å from its counterpart. So the thermal motion and expansion here are that one structure's, and can't tell those polymorphs apart.

## Local structure and the atoms' vibrations of polymorph S693

The phonons here are calculated in the learned interatomic potential that was used for the structure search.

Total scattering and X-ray absorption fine structure see distances between atoms, blurred by vibration. Neighbours tend to move together, so the blur is less than their separate motions would give. For two atoms joined by the unit vector d, the mean square relative displacement is σ² = d·U₁·d + d·U₂·d − 2⟨(d·u₁)(d·u₂)⟩, where U is an atom's own mean square displacement and the last term is summed over all the phonons with their phases.

### Polymorph S693

The phonons are the learned potential's, from a supercell of 2108 atoms and a mesh of 20×12×2 wave vectors. Distances are those of its static structure, with no thermal expansion.

#### Near contacts

Each row is a set of contacts that symmetry makes equal, in the first shell of its two elements. Two elements are listed if their shortest distance is within 1.25 times the larger of their nearest-neighbour distances. A shell ends at the widest gap in their distances that begins within 1.35 times the shortest. σ² is in Å². The last column is the share of the two atoms' separate motion at 300 K that their moving together removes.

| Pair | Length (Å) | In the primitive cell | σ² at 20 K | σ² at 100 K | σ² at 200 K | σ² at 300 K | σ² at 450 K | σ² at 600 K | Correlation |
| --- | --- | --- | --- | --- | --- | --- | --- | --- | --- |
| V–S | 2.370 | 1 | 0.0030 | 0.0033 | 0.0043 | 0.0056 | 0.0079 | 0.0103 | 75% |
| V–S | 2.370 | 1 | 0.0030 | 0.0033 | 0.0043 | 0.0056 | 0.0079 | 0.0103 | 75% |
| V–S | 2.377 | 2 | 0.0030 | 0.0032 | 0.0042 | 0.0055 | 0.0077 | 0.0100 | 76% |
| V–S | 2.377 | 2 | 0.0030 | 0.0032 | 0.0042 | 0.0055 | 0.0077 | 0.0100 | 76% |
| V–S | 2.383 | 2 | 0.0031 | 0.0034 | 0.0044 | 0.0059 | 0.0082 | 0.0107 | 74% |
| V–S | 2.383 | 2 | 0.0031 | 0.0034 | 0.0044 | 0.0058 | 0.0082 | 0.0107 | 74% |
| V–S | 2.407 | 1 | 0.0031 | 0.0034 | 0.0045 | 0.0059 | 0.0083 | 0.0108 | 74% |
| V–S | 2.407 | 1 | 0.0031 | 0.0034 | 0.0045 | 0.0059 | 0.0083 | 0.0108 | 74% |
| V–S | 2.498 | 1 | 0.0037 | 0.0044 | 0.0064 | 0.0089 | 0.0128 | 0.0168 | 55% |
| V–S | 2.498 | 1 | 0.0037 | 0.0044 | 0.0064 | 0.0089 | 0.0128 | 0.0168 | 55% |
| V–S | 2.510 | 2 | 0.0037 | 0.0045 | 0.0066 | 0.0091 | 0.0131 | 0.0172 | 54% |
| V–S | 2.510 | 2 | 0.0037 | 0.0045 | 0.0066 | 0.0091 | 0.0131 | 0.0172 | 54% |
| V–S | 2.528 | 2 | 0.0038 | 0.0046 | 0.0069 | 0.0095 | 0.0137 | 0.0180 | 52% |
| V–S | 2.528 | 2 | 0.0038 | 0.0046 | 0.0069 | 0.0095 | 0.0137 | 0.0180 | 52% |
| V–S | 2.564 | 1 | 0.0040 | 0.0049 | 0.0073 | 0.0101 | 0.0146 | 0.0193 | 49% |
| V–S | 2.564 | 1 | 0.0040 | 0.0049 | 0.0073 | 0.0101 | 0.0146 | 0.0193 | 49% |
| Fe–S | 2.469 | 2 | 0.0037 | 0.0044 | 0.0064 | 0.0088 | 0.0126 | 0.0166 | 54% |
| Fe–S | 2.470 | 2 | 0.0037 | 0.0044 | 0.0063 | 0.0088 | 0.0126 | 0.0165 | 54% |
| Fe–S | 2.479 | 1 | 0.0038 | 0.0045 | 0.0066 | 0.0092 | 0.0132 | 0.0174 | 53% |
| Fe–S | 2.480 | 1 | 0.0038 | 0.0045 | 0.0066 | 0.0092 | 0.0132 | 0.0174 | 53% |
| Fe–S | 2.481 | 2 | 0.0038 | 0.0045 | 0.0066 | 0.0092 | 0.0132 | 0.0174 | 52% |
| Fe–S | 2.481 | 2 | 0.0038 | 0.0045 | 0.0065 | 0.0090 | 0.0130 | 0.0171 | 52% |
| Fe–S | 2.482 | 2 | 0.0038 | 0.0045 | 0.0067 | 0.0092 | 0.0133 | 0.0175 | 52% |
| Fe–S | 2.482 | 2 | 0.0038 | 0.0045 | 0.0066 | 0.0092 | 0.0132 | 0.0174 | 52% |
| Fe–S | 2.483 | 2 | 0.0038 | 0.0045 | 0.0067 | 0.0093 | 0.0134 | 0.0176 | 51% |
| Fe–S | 2.485 | 2 | 0.0039 | 0.0046 | 0.0068 | 0.0095 | 0.0137 | 0.0180 | 51% |
| Fe–S | 2.486 | 2 | 0.0038 | 0.0045 | 0.0067 | 0.0092 | 0.0133 | 0.0175 | 51% |
| Fe–S | 2.486 | 2 | 0.0039 | 0.0046 | 0.0069 | 0.0095 | 0.0137 | 0.0181 | 51% |
| Fe–S | 2.487 | 2 | 0.0040 | 0.0048 | 0.0071 | 0.0099 | 0.0143 | 0.0188 | 51% |
| Fe–S | 2.488 | 2 | 0.0038 | 0.0046 | 0.0068 | 0.0094 | 0.0136 | 0.0179 | 50% |
| Fe–S | 2.488 | 2 | 0.0038 | 0.0046 | 0.0068 | 0.0094 | 0.0136 | 0.0179 | 50% |
| Fe–S | 2.489 | 2 | 0.0038 | 0.0046 | 0.0067 | 0.0093 | 0.0135 | 0.0177 | 51% |
| Fe–S | 2.489 | 2 | 0.0038 | 0.0046 | 0.0068 | 0.0094 | 0.0135 | 0.0178 | 51% |
| Fe–S | 2.490 | 2 | 0.0039 | 0.0047 | 0.0069 | 0.0096 | 0.0139 | 0.0182 | 50% |
| Fe–S | 2.490 | 2 | 0.0039 | 0.0047 | 0.0069 | 0.0096 | 0.0139 | 0.0182 | 51% |
| Fe–S | 2.492 | 2 | 0.0041 | 0.0049 | 0.0073 | 0.0101 | 0.0147 | 0.0193 | 50% |
| Fe–S | 2.493 | 2 | 0.0041 | 0.0049 | 0.0072 | 0.0101 | 0.0146 | 0.0192 | 50% |
| Fe–S | 2.494 | 2 | 0.0041 | 0.0049 | 0.0073 | 0.0102 | 0.0147 | 0.0194 | 49% |
| Fe–S | 2.494 | 1 | 0.0040 | 0.0048 | 0.0072 | 0.0100 | 0.0145 | 0.0190 | 51% |
| Fe–S | 2.494 | 1 | 0.0039 | 0.0047 | 0.0070 | 0.0097 | 0.0140 | 0.0183 | 50% |
| Fe–S | 2.496 | 1 | 0.0040 | 0.0048 | 0.0072 | 0.0100 | 0.0145 | 0.0190 | 51% |
| Fe–S | 2.497 | 1 | 0.0040 | 0.0049 | 0.0073 | 0.0102 | 0.0148 | 0.0195 | 49% |
| Fe–S | 2.497 | 1 | 0.0039 | 0.0047 | 0.0070 | 0.0097 | 0.0141 | 0.0185 | 50% |
| Fe–S | 2.497 | 1 | 0.0040 | 0.0048 | 0.0073 | 0.0101 | 0.0146 | 0.0193 | 49% |
| Fe–S | 2.498 | 1 | 0.0040 | 0.0049 | 0.0073 | 0.0102 | 0.0148 | 0.0195 | 49% |
| Fe–S | 2.498 | 1 | 0.0039 | 0.0047 | 0.0070 | 0.0098 | 0.0141 | 0.0186 | 50% |
| Fe–S | 2.498 | 1 | 0.0040 | 0.0048 | 0.0071 | 0.0099 | 0.0144 | 0.0189 | 50% |
| Fe–S | 2.499 | 1 | 0.0040 | 0.0049 | 0.0074 | 0.0103 | 0.0149 | 0.0197 | 49% |
| Fe–S | 2.500 | 1 | 0.0042 | 0.0050 | 0.0076 | 0.0106 | 0.0153 | 0.0202 | 49% |
| Fe–S | 2.501 | 1 | 0.0039 | 0.0048 | 0.0071 | 0.0099 | 0.0143 | 0.0188 | 49% |
| Fe–S | 2.501 | 1 | 0.0040 | 0.0049 | 0.0073 | 0.0102 | 0.0148 | 0.0195 | 49% |
| Fe–S | 2.502 | 1 | 0.0042 | 0.0051 | 0.0077 | 0.0108 | 0.0157 | 0.0207 | 49% |
| Fe–S | 2.503 | 1 | 0.0040 | 0.0049 | 0.0073 | 0.0102 | 0.0147 | 0.0194 | 49% |
| Fe–S | 2.504 | 1 | 0.0040 | 0.0050 | 0.0075 | 0.0105 | 0.0152 | 0.0201 | 48% |
| Fe–S | 2.505 | 1 | 0.0042 | 0.0051 | 0.0078 | 0.0109 | 0.0158 | 0.0208 | 48% |
| Fe–S | 2.505 | 1 | 0.0042 | 0.0051 | 0.0077 | 0.0108 | 0.0156 | 0.0205 | 48% |
| Te–S | 3.271 | 1 | 0.0045 | 0.0081 | 0.0142 | 0.0207 | 0.0306 | 0.0406 | 20% |
| Te–S | 3.271 | 1 | 0.0045 | 0.0080 | 0.0141 | 0.0206 | 0.0305 | 0.0404 | 21% |
| Te–S | 3.297 | 1 | 0.0046 | 0.0082 | 0.0145 | 0.0211 | 0.0312 | 0.0414 | 18% |
| Te–S | 3.297 | 1 | 0.0046 | 0.0082 | 0.0145 | 0.0211 | 0.0312 | 0.0415 | 18% |
| Te–S | 3.661 | 2 | 0.0054 | 0.0121 | 0.0222 | 0.0327 | 0.0487 | 0.0647 | 7% |
| Te–S | 3.661 | 2 | 0.0054 | 0.0121 | 0.0223 | 0.0328 | 0.0488 | 0.0648 | 7% |
| Te–S | 3.690 | 2 | 0.0054 | 0.0122 | 0.0224 | 0.0329 | 0.0490 | 0.0651 | 7% |
| Te–S | 3.690 | 2 | 0.0054 | 0.0122 | 0.0225 | 0.0331 | 0.0492 | 0.0654 | 7% |
| V–Fe | 2.963 | 1 | 0.0044 | 0.0062 | 0.0104 | 0.0150 | 0.0221 | 0.0293 | 24% |
| V–Fe | 2.965 | 1 | 0.0045 | 0.0063 | 0.0105 | 0.0151 | 0.0223 | 0.0295 | 24% |
| V–Fe | 2.973 | 1 | 0.0044 | 0.0062 | 0.0103 | 0.0148 | 0.0218 | 0.0289 | 25% |
| V–Fe | 2.974 | 1 | 0.0044 | 0.0062 | 0.0104 | 0.0149 | 0.0220 | 0.0291 | 24% |
| Fe–Fe | 2.899 | 1 | 0.0041 | 0.0055 | 0.0091 | 0.0131 | 0.0193 | 0.0255 | 34% |
| Fe–Fe | 2.902 | 1 | 0.0041 | 0.0055 | 0.0091 | 0.0131 | 0.0193 | 0.0255 | 34% |
| Fe–Fe | 2.903 | 1 | 0.0043 | 0.0060 | 0.0101 | 0.0146 | 0.0214 | 0.0284 | 31% |
| Fe–Fe | 2.904 | 1 | 0.0043 | 0.0060 | 0.0101 | 0.0145 | 0.0214 | 0.0284 | 30% |
| Fe–Fe | 2.906 | 1 | 0.0043 | 0.0061 | 0.0102 | 0.0148 | 0.0217 | 0.0288 | 29% |
| Fe–Fe | 2.913 | 1 | 0.0043 | 0.0061 | 0.0102 | 0.0147 | 0.0216 | 0.0286 | 29% |
| Fe–Fe | 3.475 | 1 | 0.0051 | 0.0079 | 0.0137 | 0.0200 | 0.0296 | 0.0393 | 18% |
| Fe–Fe | 3.475 | 1 | 0.0051 | 0.0079 | 0.0137 | 0.0200 | 0.0295 | 0.0392 | 18% |
| Fe–Fe | 3.475 | 1 | 0.0050 | 0.0077 | 0.0135 | 0.0196 | 0.0291 | 0.0386 | 18% |
| Fe–Fe | 3.475 | 1 | 0.0051 | 0.0079 | 0.0139 | 0.0202 | 0.0299 | 0.0397 | 17% |
| Fe–Fe | 3.475 | 1 | 0.0051 | 0.0079 | 0.0138 | 0.0200 | 0.0297 | 0.0394 | 17% |
| Fe–Fe | 3.475 | 1 | 0.0051 | 0.0080 | 0.0140 | 0.0204 | 0.0302 | 0.0401 | 17% |
| Fe–Fe | 3.475 | 1 | 0.0051 | 0.0080 | 0.0140 | 0.0204 | 0.0302 | 0.0400 | 17% |
| Fe–Fe | 3.475 | 1 | 0.0050 | 0.0077 | 0.0134 | 0.0196 | 0.0290 | 0.0384 | 17% |
| Fe–Fe | 3.475 | 1 | 0.0051 | 0.0079 | 0.0139 | 0.0203 | 0.0300 | 0.0398 | 16% |
| Fe–Fe | 3.475 | 1 | 0.0051 | 0.0079 | 0.0138 | 0.0201 | 0.0297 | 0.0394 | 16% |
| Fe–Fe | 3.480 | 2 | 0.0052 | 0.0081 | 0.0143 | 0.0208 | 0.0309 | 0.0410 | 17% |
| Fe–Fe | 3.480 | 2 | 0.0052 | 0.0081 | 0.0143 | 0.0208 | 0.0308 | 0.0409 | 17% |
| Fe–Fe | 3.501 | 2 | 0.0051 | 0.0079 | 0.0137 | 0.0200 | 0.0296 | 0.0393 | 18% |
| Fe–Fe | 3.501 | 2 | 0.0051 | 0.0081 | 0.0141 | 0.0206 | 0.0305 | 0.0405 | 17% |
| Fe–Fe | 3.507 | 2 | 0.0051 | 0.0080 | 0.0140 | 0.0204 | 0.0302 | 0.0401 | 17% |
| Fe–Fe | 3.509 | 2 | 0.0051 | 0.0080 | 0.0140 | 0.0204 | 0.0302 | 0.0401 | 17% |
| Fe–Fe | 3.516 | 2 | 0.0051 | 0.0078 | 0.0137 | 0.0199 | 0.0295 | 0.0391 | 18% |
| Fe–Fe | 3.516 | 2 | 0.0051 | 0.0081 | 0.0141 | 0.0206 | 0.0304 | 0.0404 | 17% |
| Fe–Fe | 3.537 | 2 | 0.0051 | 0.0080 | 0.0140 | 0.0204 | 0.0302 | 0.0400 | 19% |
| Fe–Fe | 3.537 | 2 | 0.0051 | 0.0080 | 0.0140 | 0.0203 | 0.0301 | 0.0400 | 18% |
| Fe–Fe | 3.553 | 2 | 0.0048 | 0.0072 | 0.0125 | 0.0181 | 0.0268 | 0.0355 | 21% |
| Fe–Fe | 3.556 | 2 | 0.0048 | 0.0072 | 0.0124 | 0.0181 | 0.0267 | 0.0354 | 21% |
| Fe–Fe | 3.567 | 1 | 0.0047 | 0.0069 | 0.0119 | 0.0173 | 0.0255 | 0.0338 | 22% |
| Fe–Fe | 3.576 | 1 | 0.0047 | 0.0070 | 0.0119 | 0.0173 | 0.0255 | 0.0339 | 22% |
| Te–Te | 2.726 | 1 | 0.0015 | 0.0019 | 0.0029 | 0.0041 | 0.0060 | 0.0079 | 85% |
| Te–Te | 2.730 | 1 | 0.0016 | 0.0019 | 0.0030 | 0.0043 | 0.0062 | 0.0082 | 84% |
| Te–Te | 2.985 | 1 | 0.0029 | 0.0058 | 0.0107 | 0.0158 | 0.0236 | 0.0314 | 51% |
| Te–Te | 2.985 | 1 | 0.0029 | 0.0058 | 0.0107 | 0.0158 | 0.0236 | 0.0314 | 51% |
| Te–Te | 3.111 | 1 | 0.0031 | 0.0064 | 0.0118 | 0.0175 | 0.0261 | 0.0347 | 46% |
| Te–Te | 3.111 | 1 | 0.0031 | 0.0064 | 0.0118 | 0.0175 | 0.0261 | 0.0347 | 46% |
| Te–Te | 3.475 | 1 | 0.0066 | 0.0214 | 0.0419 | 0.0626 | 0.0937 | 0.1248 | 54% |
| Te–Te | 3.475 | 1 | 0.0067 | 0.0218 | 0.0428 | 0.0639 | 0.0957 | 0.1275 | 53% |
| Te–Te | 3.475 | 1 | 0.0069 | 0.0227 | 0.0444 | 0.0664 | 0.0995 | 0.1325 | 50% |
| Te–Te | 3.475 | 1 | 0.0068 | 0.0223 | 0.0437 | 0.0653 | 0.0977 | 0.1302 | 51% |

Where a shell is narrow, a measurement sees its thermal σ² and the static variance of its lengths added together. By kind, and split at any gap of over 0.2 Å, these are:

| Pair | Contacts in the primitive cell | Mean length (Å) | Static variance (Å²) | Thermal σ² at 20 K (Å²) | At 300 K | Range of lengths (Å) | Range of σ² at 300 K |
| --- | --- | --- | --- | --- | --- | --- | --- |
| V–S | 24 | 2.453 | 0.0052 | 0.0034 | 0.0075 | 2.370 to 2.564 | 0.0055 to 0.0101 |
| Fe–S | 60 | 2.489 | 0.0001 | 0.0039 | 0.0097 | 2.469 to 2.505 | 0.0088 to 0.0109 |
| Te–S from 3.27 Å | 4 | 3.284 | 0.0002 | 0.0045 | 0.0209 | 3.271 to 3.297 | 0.0206 to 0.0211 |
| Te–S from 3.66 Å | 8 | 3.675 | 0.0002 | 0.0054 | 0.0329 | 3.661 to 3.690 | 0.0327 to 0.0331 |
| V–Fe | 4 | 2.969 | 0.0000 | 0.0044 | 0.0150 | 2.963 to 2.974 | 0.0148 to 0.0151 |
| Fe–Fe from 2.90 Å | 6 | 2.905 | 0.0000 | 0.0042 | 0.0141 | 2.899 to 2.913 | 0.0131 to 0.0148 |
| Fe–Fe from 3.48 Å | 36 | 3.508 | 0.0010 | 0.0050 | 0.0199 | 3.475 to 3.576 | 0.0173 to 0.0208 |
| Te–Te from 2.73 Å | 2 | 2.728 | 0.0000 | 0.0015 | 0.0042 | 2.726 to 2.730 | 0.0041 to 0.0043 |
| Te–Te from 2.98 Å | 4 | 3.048 | 0.0040 | 0.0030 | 0.0167 | 2.985 to 3.111 | 0.0158 to 0.0175 |
| Te–Te from 3.48 Å | 4 | 3.475 | 0.0000 | 0.0067 | 0.0645 | 3.475 to 3.475 | 0.0626 to 0.0664 |

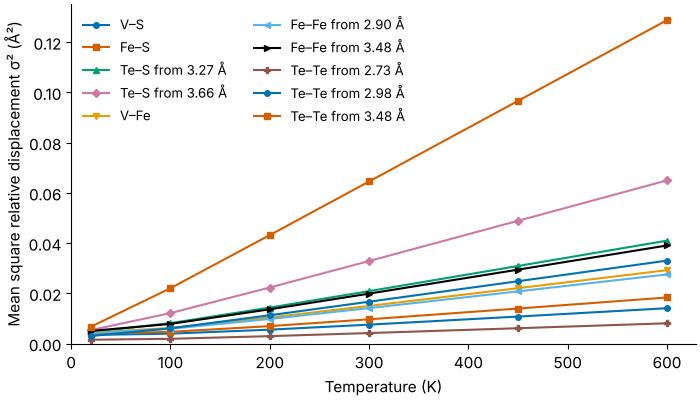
The mean σ² of each kind of near contact in S693. A stiff bond has a small value that rises slowly.

#### Pair distribution

Every pair within 13.5 Å adds a Gaussian of variance σ² at its distance. With ρᵢⱼ(r) the pairs of two elements per Å and per atom, each counted from both of its atoms, ρ the atoms per Å³ and w an element's weight, G(r) = Σ wᵢ·wⱼ·ρᵢⱼ(r)/(⟨w⟩²·r) − 4πr·ρ. Here ρ = 1/17.821. For X-rays w is taken as the atomic number, and for neutrons it is the natural element's scattering length in pymatgen's table. That length is negative for V, whose pairs with the other elements give negative peaks. At 300 K, in 1/Å²:

| r (Å) | X-rays | neutrons |
| --- | --- | --- |
| 1.20 | −0.85 | −0.85 |
| 1.30 | −0.92 | −0.92 |
| 1.40 | −0.99 | −0.99 |
| 1.50 | −1.06 | −1.06 |
| 1.60 | −1.13 | −1.13 |
| 1.70 | −1.20 | −1.20 |
| 1.80 | −1.27 | −1.27 |
| 1.90 | −1.34 | −1.34 |
| 2.00 | −1.41 | −1.41 |
| 2.10 | −1.48 | −1.48 |
| 2.20 | −1.43 | −1.45 |
| 2.30 | −0.28 | −0.50 |
| 2.40 | 2.48 | 2.92 |
| 2.50 | 3.34 | 4.92 |
| 2.60 | 1.01 | 1.72 |
| 2.70 | −0.02 | −0.49 |
| 2.80 | −0.56 | −0.52 |
| 2.90 | −0.60 | −0.23 |
| 3.00 | −0.40 | −0.65 |
| 3.10 | −0.61 | −1.25 |
| 3.20 | −0.69 | −0.98 |
| 3.30 | 0.08 | 0.91 |
| 3.40 | 1.95 | 4.33 |
| 3.50 | 3.20 | 6.39 |
| 3.60 | 1.84 | 4.37 |
| 3.70 | −0.41 | 0.69 |
| 3.80 | −1.67 | −1.59 |
| 3.90 | −1.95 | −2.32 |
| 4.00 | −1.58 | −2.25 |
| 4.10 | −0.74 | −1.49 |
| 4.20 | 0.35 | −0.06 |
| 4.30 | 1.12 | 1.39 |
| 4.40 | 1.42 | 2.63 |
| 4.50 | 1.68 | 3.66 |
| 4.60 | 1.54 | 3.21 |
| 4.70 | 0.81 | 1.51 |
| 4.80 | 0.17 | 0.27 |
| 4.90 | −0.36 | −0.40 |
| 5.00 | −1.20 | −1.30 |
| 5.10 | −2.07 | −2.41 |
| 5.20 | −2.29 | −3.00 |
| 5.30 | −1.62 | −2.46 |
| 5.40 | 0.02 | −0.51 |
| 5.50 | 1.60 | 1.66 |
| 5.60 | 1.41 | 1.68 |
| 5.70 | −0.03 | 0.06 |
| 5.80 | −0.58 | −0.32 |
| 5.90 | 0.39 | 1.44 |
| 6.00 | 1.65 | 3.59 |
| 6.10 | 1.34 | 3.65 |
| 6.20 | −0.59 | 1.22 |
| 6.30 | −2.38 | −1.61 |
| 6.40 | −3.03 | −3.01 |
| 6.50 | −2.54 | −2.53 |
| 6.60 | −1.09 | −0.47 |
| 6.70 | 0.86 | 2.17 |
| 6.80 | 2.36 | 3.93 |
| 6.90 | 2.50 | 3.98 |
| 7.00 | 1.28 | 2.48 |
| 7.10 | −0.25 | 0.37 |
| 7.20 | −0.75 | −0.84 |
| 7.30 | 0.28 | 0.00 |
| 7.40 | 1.81 | 2.02 |
| 7.50 | 2.22 | 2.82 |
| 7.60 | 1.24 | 1.65 |
| 7.70 | 0.12 | 0.21 |
| 7.80 | −0.41 | −0.22 |
| 7.90 | −0.86 | −0.41 |
| 8.00 | −1.31 | −0.92 |

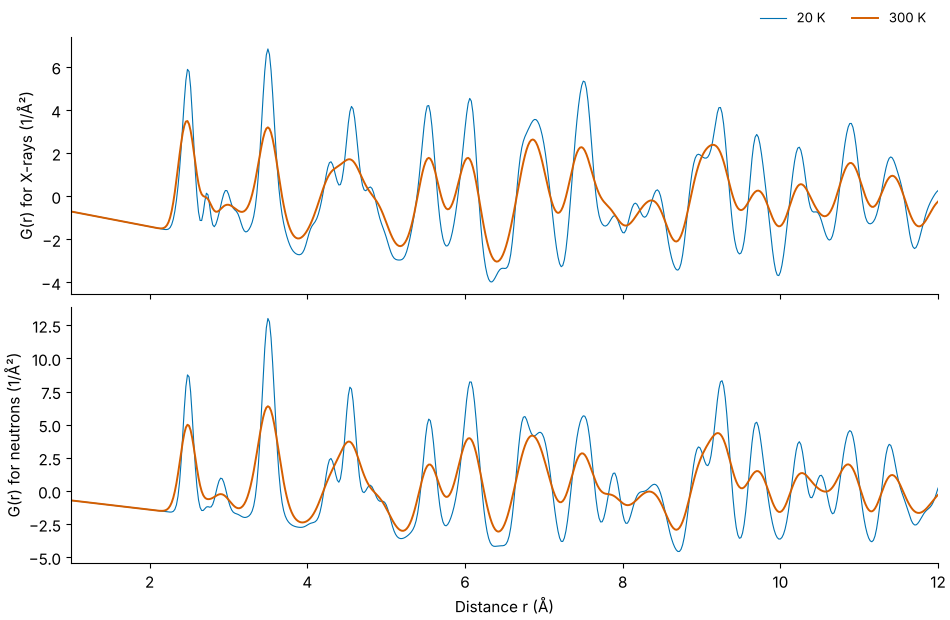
The reduced pair distribution function of S693 at 20 and 300 K, weighted for X-rays and for neutrons. The peaks' widths come from harmonic vibration alone, with no instrument's blur.

#### Kinetic energies and isotopes

An atom's kinetic energy K is half of its share of every mode's energy, and its mean force constant is its mass times its mean square angular frequency. K exceeds the classical 3kT/2 by an amount that, when hot, goes as the force constant over the mass, so among one element's sites the stiffest draws the heavy isotopes most. Modes too soft to count elsewhere are given their classical energy here. For a nominal isotope one unit heavier than the element's mean mass m, whether or not it has one, ln β = (K/kT − 3/2)/(m + 1), to first order in the mass. For the first site below at 300 K that is (43.641/25.852 − 1.5)/(32.06 + 1) = 5.69×10⁻³. Between two phases at equilibrium the difference of their 1000 ln β is the vibrational part of the fractionation, per thousand. In the heaviest elements the nucleus's size matters more.

| Element | Atoms | Nearest neighbour (Å) | K at 20 K (meV) | K at 300 K | K at 600 K | Force constant (N/m) | 1000 ln β at 300 K | At 600 K |
| --- | --- | --- | --- | --- | --- | --- | --- | --- |
| S | 1 | 2.377 | 22.809 | 43.641 | 80.046 | 128 | 5.69 | 1.46 |
| S | 1 | 2.377 | 22.811 | 43.642 | 80.046 | 128 | 5.69 | 1.46 |
| S | 1 | 2.482 | 23.680 | 43.736 | 80.089 | 130 | 5.80 | 1.48 |
| S | 1 | 2.483 | 23.685 | 43.738 | 80.090 | 130 | 5.80 | 1.48 |
| S | 1 | 2.469 | 23.046 | 43.529 | 79.983 | 124 | 5.56 | 1.42 |
| S | 1 | 2.470 | 23.086 | 43.546 | 79.992 | 125 | 5.58 | 1.43 |
| S | 1 | 2.492 | 20.820 | 42.694 | 79.550 | 102 | 4.58 | 1.17 |
| S | 1 | 2.487 | 20.903 | 42.727 | 79.567 | 103 | 4.62 | 1.18 |
| S | 1 | 2.370 | 22.725 | 43.609 | 80.029 | 127 | 5.65 | 1.45 |
| S | 1 | 2.370 | 22.725 | 43.609 | 80.029 | 127 | 5.65 | 1.45 |
| S | 1 | 2.488 | 24.269 | 43.985 | 80.219 | 136 | 6.09 | 1.56 |
| S | 1 | 2.488 | 24.275 | 43.987 | 80.220 | 136 | 6.09 | 1.56 |
| S | 1 | 2.481 | 22.813 | 43.430 | 79.932 | 122 | 5.44 | 1.39 |
| S | 1 | 2.482 | 22.859 | 43.450 | 79.942 | 122 | 5.47 | 1.40 |
| S | 1 | 2.481 | 22.887 | 43.465 | 79.950 | 123 | 5.48 | 1.40 |
| S | 1 | 2.486 | 22.784 | 43.422 | 79.927 | 121 | 5.43 | 1.39 |
| V | 1 | 2.383 | 15.455 | 41.366 | 78.876 | 107 | 1.93 | 0.49 |
| V | 1 | 2.383 | 15.458 | 41.367 | 78.877 | 107 | 1.93 | 0.49 |
| V | 1 | 2.370 | 15.729 | 41.485 | 78.938 | 112 | 2.02 | 0.51 |
| V | 1 | 2.370 | 15.729 | 41.485 | 78.938 | 112 | 2.02 | 0.51 |
| Fe | 1 | 2.479 | 12.645 | 40.348 | 78.350 | 71 | 1.07 | 0.27 |
| Fe | 1 | 2.480 | 12.614 | 40.341 | 78.346 | 70 | 1.06 | 0.27 |
| Fe | 1 | 2.486 | 12.699 | 40.362 | 78.357 | 71 | 1.08 | 0.27 |
| Fe | 1 | 2.490 | 12.341 | 40.270 | 78.309 | 67 | 1.02 | 0.26 |
| Fe | 1 | 2.486 | 12.350 | 40.272 | 78.311 | 67 | 1.02 | 0.26 |
| Fe | 1 | 2.469 | 12.534 | 40.324 | 78.338 | 69 | 1.05 | 0.27 |
| Fe | 1 | 2.470 | 12.505 | 40.318 | 78.334 | 69 | 1.05 | 0.26 |
| Fe | 1 | 2.481 | 12.690 | 40.362 | 78.357 | 71 | 1.08 | 0.27 |
| Fe | 1 | 2.487 | 12.324 | 40.267 | 78.308 | 67 | 1.01 | 0.26 |
| Fe | 1 | 2.485 | 12.335 | 40.270 | 78.309 | 67 | 1.01 | 0.26 |
| Te | 1 | 2.726 | 8.004 | 39.487 | 77.913 | 72 | 0.21 | 0.05 |
| Te | 1 | 2.726 | 8.001 | 39.487 | 77.913 | 72 | 0.21 | 0.05 |
| Te | 1 | 2.730 | 7.939 | 39.474 | 77.906 | 71 | 0.21 | 0.05 |
| Te | 1 | 2.730 | 7.939 | 39.474 | 77.906 | 71 | 0.21 | 0.05 |

### Limits

As a test, six supercells were drawn from the harmonic phonons' own distribution of displacements, with zero-point motion. This is the rms force that the harmonic constants miss in them, as a share of the whole, at the first of 100, 300 and 600 K where it passes 40%. The test's supercell is smaller than the phonons', and has harmonic constants of its own. A large share need not shift an element's mean frequency much.

| T (K) | All atoms of S693 | S | V | Fe | Te |
| --- | --- | --- | --- | --- | --- |
| 600 | 44% | 38% | 42% | 46% | 66% |

The motion is harmonic, so the peaks are symmetric. These values have no error bar of their own. For these phonons DFT's structure of S693 was relaxed afresh in the learned potential, which changed it by −1.0% in volume and up to 1.01 Å in an atom's place. The phonons are those of the result, which can differ from the search's structure too. With the force constants interpolated between the supercell's own wave vectors, S693 has imaginary modes down to 1.57i THz, which are left out of any sum that meets them. At q = (−1/4, 1/4, 0) in the conventional cell's reciprocal axes, interpolation gives 1.44i THz, and a supercell that holds that wave vector gives 1.86i THz. So the structure may distort when cold, and values that hang on the lowest modes are unsure. The potential has no spins, so magnetic order, its heat capacity and its coupling to the lattice are left out. In S693 44% of the rms force at 600 K isn't harmonic, so its values at that temperature and above are rough. No separate long-range electric term is added to the phonons, so the splitting of longitudinal from transverse optical modes is missing at Γ and rough near it. A shell ends at the widest gap in its distances that begins within 1.35 times the shortest. For loose contacts a small change of structure can move that end far, so their counts and means can't be compared between polymorphs. The Te–S contacts stop at 3.690 Å, and the next is at 4.772 Å.

Relaxed in the learned potential, S693 has the same structure as S604 and S651, with no atom over 0.01 Å from its counterpart. So these values are that one structure's, and can't tell those polymorphs apart.
